# Simulated properties of In4TeCl16, polymorph S4

The nominal charges in In4TeCl16 are In +3, Te +4 and Cl -1. A structure search gave the polymorphs and their orderings their names. “The learned potential” is the interatomic potential of that search. Our DFT code, like VASP, is a plane-wave DFT code. These logs supplement a report on the compound, whose other calculations supply the inputs that aren't derived here.

S4, an ordered state, as relaxed in r²SCAN+rVV10 with no U, in fractional coordinates:
P1; a 6.414, b 11.159, c 17.819, α 90.0, β 82.8, γ 90.0
In 0.910 0.554 0.510
In 0.410 0.387 0.510
In 0.290 0.388 0.843
In 0.790 0.221 0.843
In 0.406 0.054 0.509
In 0.906 0.887 0.509
In 0.295 0.721 0.844
In 0.794 0.888 0.844
Te 0.346 0.579 0.176
Te 0.846 0.363 0.177
Cl 0.763 0.397 0.429
Cl 0.263 0.544 0.429
Cl 0.173 0.556 0.762
Cl 0.909 0.056 0.926
Cl 0.757 0.042 0.426
Cl 0.257 0.899 0.427
Cl 0.944 0.733 0.926
Cl 0.444 0.876 0.926
Cl 0.476 0.718 0.257
Cl 0.718 0.217 0.100
Cl 0.195 0.374 0.092
Cl 0.996 0.564 0.261
Cl 0.142 0.231 0.761
Cl 0.673 0.053 0.762
Cl 0.529 0.219 0.590
Cl 0.058 0.398 0.591
Cl 0.789 0.720 0.428
Cl 0.289 0.221 0.428
Cl 0.554 0.897 0.590
Cl 0.029 0.721 0.590
Cl 0.641 0.377 0.761
Cl 0.438 0.232 0.924
Cl 0.936 0.380 0.923
Cl 0.411 0.553 0.924
Cl 0.559 0.544 0.591
Cl 0.054 0.044 0.590
Cl 0.147 0.879 0.763
Cl 0.647 0.731 0.763
Cl 0.972 0.224 0.258
Cl 0.495 0.378 0.262
Cl 0.692 0.565 0.090
Cl 0.215 0.724 0.099
In has 6 Cl at 2.53–2.54 Å; Te has 4 Cl at 2.33–2.55 Å.
By those neighbours, the In polyhedra share edges with one another and form sheets; no two Te share an anion. All the bonds between cations and anions together form isolated groups and sheets.

A calculation below may use another cell or other axes, or relax the structure again.

## Charges and bonding of In4TeCl16 in polymorph S4

It is one ordered structure, in space group P1.

Bader's analysis divides space at the surfaces across which the electron density has no gradient, so that each nucleus has a basin. The basins were found in the density of all electrons, rebuilt from the projector-augmented waves, with the weights of Yu and Trinkle in critic2. The smooth valence density was then added up in them, since a grid can't resolve the cusps at the nuclei.

The cell has 42 atoms, and these vectors in Å, which fix the axes x, y and z and all fractional coordinates: a₁ = (6.4143, 0.0006, 0.0015); a₂ = (-0.0100, 11.1592, 0.0010); a₃ = (-2.2437, -0.0016, 17.6768). The density is that of r²SCAN+rVV10 in VASP at 600 eV, on a 3×2×1 mesh of k-points, and is tabulated on a grid of 96×160×256 points.

```
       N       E                     dE             d eps       ncg     rms          rms(c)
DAV:   1    -0.465381859897E+03   -0.46538E+03   -0.31943E-04  2920   0.190E-01    0.298E-02
DAV:   2    -0.465381858700E+03    0.11975E-05   -0.93483E-06  1336   0.472E-02    0.302E-02
DAV:   3    -0.465381858818E+03   -0.11855E-06   -0.71207E-06  1312   0.389E-02    0.318E-02
DAV:   4    -0.465381862772E+03   -0.39541E-05   -0.44744E-06  1312   0.563E-02    0.399E-02
DAV:   5    -0.465381857105E+03    0.56669E-05   -0.15118E-05  1312   0.202E-01
   1 F= -.46538186E+03 E0= -.46538186E+03  d E =-.527303E-14
```

This is critic2's table, with the atoms in order of atomic number. Volumes are in bohr³, each of 0.14818 Å³. The last column has the valence electrons in each basin, and the columns cp, ncp and mult, which label the sites, aren't used. Nor are Pop and Lap, the sums of the whole density and its Laplacian, which the cusps spoil.

```
* Integrated atomic properties
# Integrable properties 1 to 4
# Id   cp   ncp   Name  Z   mult     Volume            Pop             Lap          electrons
  1    1    1      Cl   17  --   2.03645082E+02  1.72465624E+01  1.06675219E-01  7.57269814E+00
  2    2    2      Cl   17  --   2.03908154E+02  1.82281921E+01  8.25668367E-02  7.57259267E+00
  3    3    3      Cl   17  --   2.07383127E+02  1.78039563E+01  1.71870558E-01  7.57646712E+00
  4    4    4      Cl   17  --   2.59598700E+02  1.87464259E+01  2.99144233E-01  7.57784068E+00
  5    5    5      Cl   17  --   2.60958953E+02  1.75097403E+01 -3.10513192E-02  7.57708630E+00
  6    6    6      Cl   17  --   2.61230484E+02  1.76033905E+01  1.54251941E-01  7.57708255E+00
  7    7    7      Cl   17  --   2.28732109E+02  1.74456253E+01 -3.43031420E-02  7.57364243E+00
  8    8    8      Cl   17  --   2.58722159E+02  1.75247950E+01  2.39311899E-01  7.57599269E+00
  9    9    9      Cl   17  --   3.45814048E+02  1.72691046E+01 -5.99903388E-02  7.40643331E+00
  10   10   10     Cl   17  --   3.54270918E+02  1.71938869E+01 -1.34184364E-01  7.41165695E+00
  11   11   11     Cl   17  --   2.29345561E+02  1.71895932E+01 -2.96926543E-01  7.50121204E+00
  12   12   12     Cl   17  --   2.23495139E+02  1.75519517E+01 -1.28663498E-01  7.50309218E+00
  13   13   13     Cl   17  --   2.06658248E+02  1.78122692E+01 -7.31854738E-02  7.57422381E+00
  14   14   14     Cl   17  --   2.07269556E+02  1.71103222E+01 -6.76616921E-02  7.57570452E+00
  15   15   15     Cl   17  --   2.07183497E+02  1.85897520E+01  3.00269408E-01  7.57548480E+00
  16   16   16     Cl   17  --   2.06389844E+02  1.69639616E+01  1.52718038E-01  7.57527268E+00
  17   17   17     Cl   17  --   2.27648977E+02  1.71914781E+01  1.37057126E-01  7.57547093E+00
  18   18   18     Cl   17  --   2.27880214E+02  1.70750837E+01 -1.56307353E-02  7.57577530E+00
  19   19   19     Cl   17  --   2.07170845E+02  1.73644843E+01  1.13960270E-01  7.57375646E+00
  20   20   20     Cl   17  --   2.07519569E+02  1.73531539E+01  2.15415292E-01  7.57552234E+00
  21   21   21     Cl   17  --   2.06176281E+02  1.71199397E+01 -5.66967540E-02  7.57477492E+00
  22   22   22     Cl   17  --   2.28149039E+02  1.77033444E+01  1.40909982E-01  7.57378388E+00
  23   23   23     Cl   17  --   2.05170396E+02  1.78475972E+01 -1.35002752E-01  7.57351191E+00
  24   24   24     Cl   17  --   2.05042359E+02  1.69124547E+01  3.22975435E-02  7.57477715E+00
  25   25   25     Cl   17  --   2.06479818E+02  1.73555881E+01 -1.11963071E-01  7.57522685E+00
  26   26   26     Cl   17  --   2.07076218E+02  1.86737816E+01 -6.82842748E-02  7.57363822E+00
  27   27   27     Cl   17  --   2.07227977E+02  1.72943959E+01 -1.00405134E-01  7.57393200E+00
  28   28   28     Cl   17  --   2.07382247E+02  1.83949147E+01 -2.74686064E-01  7.57411475E+00
  29   29   29     Cl   17  --   3.43515010E+02  1.75471366E+01 -3.18349281E-02  7.40540751E+00
  30   30   30     Cl   17  --   2.23025546E+02  1.70460627E+01  1.72288434E-01  7.50244549E+00
  31   31   31     Cl   17  --   2.32917848E+02  1.71408137E+01  1.65657701E-02  7.49964137E+00
  32   32   32     Cl   17  --   3.51246092E+02  1.69907411E+01  2.08494975E-02  7.41197042E+00
  33   33   33     In   49  --   9.21288183E+01  4.51760573E+01  1.34227717E-03  1.12754446E+01
  34   34   34     In   49  --   9.22196124E+01  4.54985099E+01 -1.53153076E-01  1.12749774E+01
  35   35   35     In   49  --   9.21985094E+01  4.61909352E+01 -1.19096359E-01  1.12750484E+01
  36   36   36     In   49  --   9.20973088E+01  4.55497944E+01 -6.47041863E-02  1.12758062E+01
  37   37   37     In   49  --   9.22663635E+01  4.56419005E+01 -9.21321495E-02  1.12758107E+01
  38   38   38     In   49  --   9.23107236E+01  4.70062237E+01 -1.19364347E-01  1.12753886E+01
  39   39   39     In   49  --   9.21875557E+01  4.57812257E+01 -3.52049196E-02  1.12756810E+01
  40   40   40     In   49  --   9.23580172E+01  4.77163034E+01 -1.40009228E-01  1.12753775E+01
  41   41   41     Te   52  --   1.21299843E+02  4.87273105E+01 -4.25251599E-02  4.17815137E+00
  42   42   42     Te   52  --   1.21490250E+02  5.00571131E+01  2.91651826E-02  4.17807949E+00
------------------------------------------------------------------------------------------------
  Sum                            8.53879102E+03  1.02814587E+03 -3.27780511E-11  3.39999998E+02
```

critic2 took 18.4 s, reading the grids included, with 16 threads (AMD EPYC).

The basins hold 340.000 of the cell's 340 valence electrons, and fill 1265.32 of its 1265.32 Å³. An atom's charge is the valence count that the calculation gives it, less the electrons N in its basin. Its radius is that of a sphere of the basin's volume.

| Site | Atoms | Fractional position | Valence | N | Charge (e) | Volume (Å³) | Radius (Å) |
| --- | --- | --- | --- | --- | --- | --- | --- |
| In1 | 1 | 0.910 0.446 0.490 | 13 | 11.275 | +1.725 | 13.65 | 1.48 |
| In2 | 1 | 0.410 0.613 0.490 | 13 | 11.275 | +1.725 | 13.67 | 1.48 |
| In3 | 1 | 0.290 0.612 0.158 | 13 | 11.275 | +1.725 | 13.66 | 1.48 |
| In4 | 1 | 0.790 0.779 0.157 | 13 | 11.276 | +1.724 | 13.65 | 1.48 |
| In5 | 1 | 0.406 0.946 0.491 | 13 | 11.276 | +1.724 | 13.67 | 1.48 |
| In6 | 1 | 0.906 0.113 0.491 | 13 | 11.275 | +1.725 | 13.68 | 1.48 |
| In7 | 1 | 0.295 0.279 0.156 | 13 | 11.276 | +1.724 | 13.66 | 1.48 |
| In8 | 1 | 0.794 0.112 0.156 | 13 | 11.275 | +1.725 | 13.69 | 1.48 |
| Te1 | 1 | 0.346 0.421 0.824 | 6 | 4.178 | +1.822 | 17.97 | 1.63 |
| Te2 | 1 | 0.846 0.637 0.823 | 6 | 4.178 | +1.822 | 18.00 | 1.63 |
| Cl1 | 1 | 0.763 0.603 0.571 | 7 | 7.573 | -0.573 | 30.18 | 1.93 |
| Cl2 | 1 | 0.263 0.456 0.571 | 7 | 7.573 | -0.573 | 30.22 | 1.93 |
| Cl3 | 1 | 0.173 0.444 0.238 | 7 | 7.577 | -0.577 | 30.73 | 1.94 |
| Cl4 | 1 | 0.909 0.944 0.074 | 7 | 7.578 | -0.578 | 38.47 | 2.09 |
| Cl5 | 1 | 0.757 0.958 0.574 | 7 | 7.577 | -0.577 | 38.67 | 2.10 |
| Cl6 | 1 | 0.257 0.101 0.573 | 7 | 7.577 | -0.577 | 38.71 | 2.10 |
| Cl7 | 1 | 0.944 0.267 0.074 | 7 | 7.574 | -0.574 | 33.89 | 2.01 |
| Cl8 | 1 | 0.444 0.124 0.074 | 7 | 7.576 | -0.576 | 38.34 | 2.09 |
| Cl9 | 1 | 0.476 0.282 0.743 | 7 | 7.406 | -0.406 | 51.24 | 2.30 |
| Cl10 | 1 | 0.718 0.783 0.900 | 7 | 7.412 | -0.412 | 52.50 | 2.32 |
| Cl11 | 1 | 0.195 0.626 0.908 | 7 | 7.501 | -0.501 | 33.99 | 2.01 |
| Cl12 | 1 | 0.996 0.436 0.739 | 7 | 7.503 | -0.503 | 33.12 | 1.99 |
| Cl13 | 1 | 0.142 0.769 0.239 | 7 | 7.574 | -0.574 | 30.62 | 1.94 |
| Cl14 | 1 | 0.673 0.947 0.238 | 7 | 7.576 | -0.576 | 30.71 | 1.94 |
| Cl15 | 1 | 0.529 0.781 0.410 | 7 | 7.575 | -0.575 | 30.70 | 1.94 |
| Cl16 | 1 | 0.058 0.602 0.409 | 7 | 7.575 | -0.575 | 30.58 | 1.94 |
| Cl17 | 1 | 0.789 0.280 0.572 | 7 | 7.575 | -0.575 | 33.73 | 2.00 |
| Cl18 | 1 | 0.289 0.779 0.572 | 7 | 7.576 | -0.576 | 33.77 | 2.01 |
| Cl19 | 1 | 0.554 0.103 0.410 | 7 | 7.574 | -0.574 | 30.70 | 1.94 |
| Cl20 | 1 | 0.029 0.279 0.410 | 7 | 7.575 | -0.575 | 30.75 | 1.94 |
| Cl21 | 1 | 0.641 0.623 0.239 | 7 | 7.575 | -0.575 | 30.55 | 1.94 |
| Cl22 | 1 | 0.438 0.768 0.076 | 7 | 7.574 | -0.574 | 33.81 | 2.01 |
| Cl23 | 1 | 0.936 0.620 0.077 | 7 | 7.574 | -0.574 | 30.40 | 1.94 |
| Cl24 | 1 | 0.411 0.447 0.076 | 7 | 7.575 | -0.575 | 30.38 | 1.94 |
| Cl25 | 1 | 0.559 0.456 0.409 | 7 | 7.575 | -0.575 | 30.60 | 1.94 |
| Cl26 | 1 | 0.054 0.956 0.410 | 7 | 7.574 | -0.574 | 30.69 | 1.94 |
| Cl27 | 1 | 0.147 0.121 0.237 | 7 | 7.574 | -0.574 | 30.71 | 1.94 |
| Cl28 | 1 | 0.647 0.269 0.237 | 7 | 7.574 | -0.574 | 30.73 | 1.94 |
| Cl29 | 1 | 0.972 0.776 0.742 | 7 | 7.405 | -0.405 | 50.90 | 2.30 |
| Cl30 | 1 | 0.495 0.622 0.738 | 7 | 7.502 | -0.502 | 33.05 | 1.99 |
| Cl31 | 1 | 0.692 0.435 0.910 | 7 | 7.500 | -0.500 | 34.51 | 2.02 |
| Cl32 | 1 | 0.215 0.276 0.900 | 7 | 7.412 | -0.412 | 52.05 | 2.32 |

For an error bar the charges were found again in r²SCAN with lighter settings: 500 eV, a 2×1×1 mesh, a grid of 80×144×216 points and no rVV10.

```
* Integrated atomic properties
# Integrable properties 1 to 4
# Id   cp   ncp   Name  Z   mult     Volume            Pop             Lap          electrons
  1    1    1      Cl   17  --   2.03384380E+02  1.77579018E+01 -1.82462436E-01  7.57183885E+00
  2    2    2      Cl   17  --   2.03664378E+02  1.72236924E+01 -4.15913704E-02  7.57193530E+00
  3    3    3      Cl   17  --   2.07616317E+02  1.72065979E+01 -3.16453200E-01  7.57699550E+00
  4    4    4      Cl   17  --   2.61204744E+02  1.83652308E+01  6.70905724E-02  7.57915341E+00
  5    5    5      Cl   17  --   2.61502496E+02  1.76527069E+01  1.17163154E-01  7.57704693E+00
  6    6    6      Cl   17  --   2.61990021E+02  1.70115531E+01  3.52061646E-02  7.57704899E+00
  7    7    7      Cl   17  --   2.28286851E+02  1.69404836E+01 -3.37459047E-02  7.57340981E+00
  8    8    8      Cl   17  --   2.59140734E+02  1.73243241E+01  1.38088052E-01  7.57594665E+00
  9    9    9      Cl   17  --   3.46083141E+02  1.67729123E+01 -2.00893205E-01  7.40522665E+00
  10   10   10     Cl   17  --   3.54512935E+02  1.65612299E+01 -4.21860952E-01  7.41041554E+00
  11   11   11     Cl   17  --   2.27791013E+02  1.74291732E+01  9.98416445E-01  7.49846128E+00
  12   12   12     Cl   17  --   2.22357095E+02  1.69122069E+01  6.21817100E-01  7.50055191E+00
  13   13   13     Cl   17  --   2.06505843E+02  1.68465258E+01  1.13184591E-01  7.57374643E+00
  14   14   14     Cl   17  --   2.07521060E+02  1.70929151E+01 -3.51724902E-01  7.57635435E+00
  15   15   15     Cl   17  --   2.07438664E+02  1.67311313E+01 -2.68795749E-01  7.57618445E+00
  16   16   16     Cl   17  --   2.06165702E+02  1.71524139E+01  3.36056530E-01  7.57463635E+00
  17   17   17     Cl   17  --   2.27940943E+02  1.70371998E+01 -6.03237366E-01  7.57657422E+00
  18   18   18     Cl   17  --   2.28222711E+02  1.71778556E+01 -3.17791954E-01  7.57666760E+00
  19   19   19     Cl   17  --   2.06975991E+02  1.69843422E+01  4.99825236E-02  7.57338077E+00
  20   20   20     Cl   17  --   2.07781739E+02  1.70239017E+01 -1.27346590E-01  7.57618700E+00
  21   21   21     Cl   17  --   2.05948653E+02  1.70397934E+01  3.96569533E-01  7.57413775E+00
  22   22   22     Cl   17  --   2.27883522E+02  1.71714010E+01 -6.65794508E-02  7.57347668E+00
  23   23   23     Cl   17  --   2.04952427E+02  1.73079425E+01  5.56554578E-01  7.57294260E+00
  24   24   24     Cl   17  --   2.05352485E+02  1.70340439E+01 -5.81840381E-01  7.57562946E+00
  25   25   25     Cl   17  --   2.06296681E+02  1.70401502E+01  3.50675427E-01  7.57460279E+00
  26   26   26     Cl   17  --   2.06923215E+02  1.67482875E+01  1.91104555E-01  7.57316654E+00
  27   27   27     Cl   17  --   2.07000237E+02  1.71226971E+01  4.73305763E-02  7.57334668E+00
  28   28   28     Cl   17  --   2.07240319E+02  1.72534123E+01  1.27969090E-01  7.57370587E+00
  29   29   29     Cl   17  --   3.43786334E+02  1.73496026E+01  8.73416052E-03  7.40407008E+00
  30   30   30     Cl   17  --   2.21821497E+02  1.65980202E+01  7.78566818E-01  7.49986289E+00
  31   31   31     Cl   17  --   2.31683238E+02  1.66969410E+01  4.54099123E-02  7.49700599E+00
  32   32   32     Cl   17  --   3.51438633E+02  1.68498099E+01 -2.64183462E-02  7.41060061E+00
  33   33   33     In   49  --   9.22190909E+01  4.90581105E+01 -3.87029378E-01  1.12756818E+01
  34   34   34     In   49  --   9.23002012E+01  4.68145809E+01 -2.64147070E-01  1.12751057E+01
  35   35   35     In   49  --   9.22792325E+01  5.63835943E+01 -6.48148621E-01  1.12750750E+01
  36   36   36     In   49  --   9.21915783E+01  5.20980655E+01 -3.74619349E-01  1.12760359E+01
  37   37   37     In   49  --   9.23748360E+01  4.55693719E+01  2.25084839E-02  1.12761405E+01
  38   38   38     In   49  --   9.24164425E+01  4.55601193E+01  1.06204942E-01  1.12756913E+01
  39   39   39     In   49  --   9.22798580E+01  4.53759249E+01  1.26702935E-01  1.12759827E+01
  40   40   40     In   49  --   9.24612470E+01  4.51216592E+01  9.52718209E-02  1.12755208E+01
  41   41   41     Te   52  --   1.21584646E+02  4.85932565E+01 -8.65147445E-02  4.18530414E+00
  42   42   42     Te   52  --   1.21758435E+02  4.88997833E+01 -3.03062643E-02  4.18514306E+00
  43    --   --    ??   --  --   4.56560474E-01  9.23957855E-06  1.30382451E-03  1.15533850E-05
  44    --   --    ??   --  --   5.48911379E-02  8.59529870E-07 -4.04554793E-04  1.13959567E-06
------------------------------------------------------------------------------------------------
  Sum                            8.53879102E+03  1.03089088E+03 -3.43047937E-12  3.40000004E+02
```

critic2 took 10.4 s, reading the grids included, with 16 threads (AMD EPYC).

Then they were found with those settings in the hybrid HSE06.

```
       N       E                     dE             d eps       ncg     rms          rms(c)
DAV:   1    -0.159573462711E+03   -0.15957E+03   -0.42506E+00  1480   0.229E+01    0.344E+00
DAV:   2    -0.159633964533E+03   -0.60502E-01   -0.48253E-01  1496   0.313E+00    0.343E+00
DAV:   3    -0.159636404267E+03   -0.24397E-02   -0.37885E-02  1528   0.200E+00    0.300E+00
DAV:   4    -0.159635484140E+03    0.92013E-03   -0.28488E-03   648   0.760E-01    0.233E+00
DAV:   5    -0.159634988960E+03    0.49518E-03   -0.15617E-03   568   0.570E-01    0.179E+00
DAV:   6    -0.159634725699E+03    0.26326E-03   -0.10754E-03   504   0.483E-01    0.136E+00
DAV:   7    -0.159634664810E+03    0.60890E-04   -0.15417E-03   448   0.498E-01    0.103E+00
DAV:   8    -0.159634656650E+03    0.81598E-05   -0.10641E-03   432   0.602E-01    0.778E-01
DAV:   9    -0.159634775931E+03   -0.11928E-03   -0.18641E-03   464   0.440E-01    0.600E-01
DAV:  10    -0.159634851789E+03   -0.75858E-04   -0.96957E-04   432   0.614E-01    0.452E-01
DAV:  11    -0.159634932339E+03   -0.80550E-04   -0.95186E-04   432   0.394E-01    0.347E-01
DAV:  12    -0.159635007244E+03   -0.74905E-04   -0.80815E-04   432   0.534E-01    0.263E-01
DAV:  13    -0.159635078581E+03   -0.71337E-04   -0.74994E-04   432   0.374E-01    0.202E-01
DAV:  14    -0.159635141360E+03   -0.62779E-04   -0.63819E-04   432   0.446E-01
   1 F= -.15963514E+03 E0= -.15963514E+03  d E =-.662302E-14
```

```
* Integrated atomic properties
# Integrable properties 1 to 4
# Id   cp   ncp   Name  Z   mult     Volume            Pop             Lap          electrons
  1    1    1      Cl   17  --   2.03413858E+02  1.77575320E+01 -1.64583647E-01  7.57262851E+00
  2    2    2      Cl   17  --   2.03665425E+02  1.72239851E+01 -3.41340027E-02  7.57251420E+00
  3    3    3      Cl   17  --   2.07652614E+02  1.72057223E+01 -2.74326472E-01  7.57800401E+00
  4    4    4      Cl   17  --   2.61191206E+02  1.83666866E+01  7.34858499E-02  7.57953194E+00
  5    5    5      Cl   17  --   2.61448270E+02  1.76539880E+01  9.78234034E-02  7.57759055E+00
  6    6    6      Cl   17  --   2.61878061E+02  1.70130521E+01  3.31156518E-02  7.57750487E+00
  7    7    7      Cl   17  --   2.28065987E+02  1.69417679E+01 -4.92707796E-02  7.57372142E+00
  8    8    8      Cl   17  --   2.59132876E+02  1.73259185E+01  1.47001947E-01  7.57631082E+00
  9    9    9      Cl   17  --   3.46331908E+02  1.67761333E+01 -1.59600413E-01  7.40755613E+00
  10   10   10     Cl   17  --   3.54809148E+02  1.65649745E+01 -4.10472423E-01  7.41314632E+00
  11   11   11     Cl   17  --   2.28270360E+02  1.74463150E+01  1.08883093E+00  7.51582740E+00
  12   12   12     Cl   17  --   2.22826062E+02  1.69300663E+01  5.78732751E-01  7.51826772E+00
  13   13   13     Cl   17  --   2.06523876E+02  1.68462698E+01  9.46730624E-02  7.57452965E+00
  14   14   14     Cl   17  --   2.07538009E+02  1.70922898E+01 -3.47484284E-01  7.57699906E+00
  15   15   15     Cl   17  --   2.07458431E+02  1.67308940E+01 -2.21017789E-01  7.57703933E+00
  16   16   16     Cl   17  --   2.06194814E+02  1.71521115E+01  3.30335305E-01  7.57560039E+00
  17   17   17     Cl   17  --   2.27758230E+02  1.70388669E+01 -6.15290650E-01  7.57690307E+00
  18   18   18     Cl   17  --   2.28097071E+02  1.71785393E+01 -3.29570121E-01  7.57733681E+00
  19   19   19     Cl   17  --   2.06955776E+02  1.69848862E+01  4.15552261E-02  7.57384946E+00
  20   20   20     Cl   17  --   2.07791897E+02  1.70236878E+01 -1.26000357E-01  7.57702479E+00
  21   21   21     Cl   17  --   2.05969733E+02  1.70392759E+01  3.60802405E-01  7.57495946E+00
  22   22   22     Cl   17  --   2.27761579E+02  1.71723850E+01 -9.50571067E-02  7.57405860E+00
  23   23   23     Cl   17  --   2.04916867E+02  1.73083891E+01  5.38876844E-01  7.57325181E+00
  24   24   24     Cl   17  --   2.05296306E+02  1.70352333E+01 -5.94685359E-01  7.57578718E+00
  25   25   25     Cl   17  --   2.06337665E+02  1.70396470E+01  3.43853248E-01  7.57559821E+00
  26   26   26     Cl   17  --   2.06924887E+02  1.67481733E+01  1.95265706E-01  7.57381827E+00
  27   27   27     Cl   17  --   2.07035996E+02  1.71219875E+01  2.55779412E-02  7.57410623E+00
  28   28   28     Cl   17  --   2.07251861E+02  1.72532291E+01  1.26714287E-01  7.57434622E+00
  29   29   29     Cl   17  --   3.44051760E+02  1.73522964E+01  2.04224520E-02  7.40640078E+00
  30   30   30     Cl   17  --   2.22261324E+02  1.66160210E+01  7.32783230E-01  7.51755827E+00
  31   31   31     Cl   17  --   2.32230691E+02  1.67141732E+01  6.89001154E-02  7.51467497E+00
  32   32   32     Cl   17  --   3.51809494E+02  1.68539314E+01 -2.55023023E-02  7.41334005E+00
  33   33   33     In   49  --   9.22190066E+01  4.90573582E+01 -3.87431510E-01  1.12739666E+01
  34   34   34     In   49  --   9.23108693E+01  4.68142901E+01 -2.65293190E-01  1.12734934E+01
  35   35   35     In   49  --   9.22882187E+01  5.63828262E+01 -6.62642482E-01  1.12735287E+01
  36   36   36     In   49  --   9.21981522E+01  5.20972904E+01 -3.86413185E-01  1.12744942E+01
  37   37   37     In   49  --   9.23621759E+01  4.55679834E+01  2.24873980E-02  1.12743698E+01
  38   38   38     In   49  --   9.24015962E+01  4.55584321E+01  1.08086712E-01  1.12739047E+01
  39   39   39     In   49  --   9.22795866E+01  4.53747822E+01  1.23066214E-01  1.12742649E+01
  40   40   40     In   49  --   9.24516107E+01  4.51206655E+01  9.66623224E-02  1.12738340E+01
  41   41   41     Te   52  --   1.20426860E+02  4.85510061E+01 -6.88275316E-02  4.14410614E+00
  42   42   42     Te   52  --   1.20607766E+02  4.88576738E+01 -2.81168063E-02  4.14424767E+00
  43    --   --    ??   --  --   3.46201567E-01  6.41488114E-06 -2.88746347E-03  6.19481678E-06
  44    --   --    ??   --  --   4.69336248E-02  7.27430709E-07 -4.45122338E-04  7.02587456E-07
------------------------------------------------------------------------------------------------
  Sum                            8.53879102E+03  1.03089074E+03 -3.47545221E-11  3.40000004E+02
```

The error bar is the root of the sum of the squares of the two changes in each element's mean. It covers the settings and the choice between these two functionals, and not the choice of how to divide space.

| Element | First run (e) | Lighter settings (e) | HSE06 (e) | ± |
| --- | --- | --- | --- | --- |
| In | +1.725 | +1.724 | +1.726 | 0.002 |
| Te | +1.822 | +1.815 | +1.856 | 0.042 |
| Cl | -0.545 | -0.545 | -0.547 | 0.003 |

Hirshfeld's rule divides space otherwise. It shares the density at each point among the atoms in proportion to their free, neutral densities, and usually gives smaller charges. Here it was applied to the smooth valence density of the first run.

```
* Integrated atomic properties
# Integrable properties 1 to 4
# Id   cp   ncp   Name  Z   mult     Volume            Pop             Lap          electrons
  1    1    1      Cl   17  --   1.75331809E+02  1.68191762E+01 -7.38317640E-01  7.14308156E+00
  2    2    2      Cl   17  --   1.75612747E+02  1.78008661E+01 -7.48537407E-01  7.14303928E+00
  3    3    3      Cl   17  --   1.76273755E+02  1.73700556E+01 -7.66637178E-01  7.14046779E+00
  4    4    4      Cl   17  --   2.19497130E+02  1.83152393E+01 -7.67220390E-01  7.14453835E+00
  5    5    5      Cl   17  --   2.17833619E+02  1.70793300E+01 -7.54696734E-01  7.14452911E+00
  6    6    6      Cl   17  --   2.18058737E+02  1.71729749E+01 -7.56057902E-01  7.14452199E+00
  7    7    7      Cl   17  --   1.94122610E+02  1.70159658E+01 -7.48602688E-01  7.14181283E+00
  8    8    8      Cl   17  --   2.19728305E+02  1.70947528E+01 -7.53569337E-01  7.14378262E+00
  9    9    9      Cl   17  --   3.10830440E+02  1.69491680E+01 -5.21905927E-01  7.07327815E+00
  10   10   10     Cl   17  --   3.17963703E+02  1.68721270E+01 -5.32213572E-01  7.07678508E+00
  11   11   11     Cl   17  --   2.01896710E+02  1.68531358E+01 -7.03296779E-01  7.15556524E+00
  12   12   12     Cl   17  --   1.97132744E+02  1.72156411E+01 -7.09352825E-01  7.15771889E+00
  13   13   13     Cl   17  --   1.76037887E+02  1.73789254E+01 -7.65307694E-01  7.13873351E+00
  14   14   14     Cl   17  --   1.76274554E+02  1.66762181E+01 -7.56979484E-01  7.13947639E+00
  15   15   15     Cl   17  --   1.76140028E+02  1.81556645E+01 -7.72231827E-01  7.13927825E+00
  16   16   16     Cl   17  --   1.75728405E+02  1.65308237E+01 -7.55123691E-01  7.14000157E+00
  17   17   17     Cl   17  --   1.93525116E+02  1.67611922E+01 -7.45998869E-01  7.14303265E+00
  18   18   18     Cl   17  --   1.93601038E+02  1.66448364E+01 -7.45050413E-01  7.14338163E+00
  19   19   19     Cl   17  --   1.76486520E+02  1.69310121E+01 -7.59820344E-01  7.13813209E+00
  20   20   20     Cl   17  --   1.76459409E+02  1.69190227E+01 -7.60382122E-01  7.13927223E+00
  21   21   21     Cl   17  --   1.75591565E+02  1.66867215E+01 -7.56924823E-01  7.13941468E+00
  22   22   22     Cl   17  --   1.96470337E+02  1.72742868E+01 -7.48784150E-01  7.14254919E+00
  23   23   23     Cl   17  --   1.76724878E+02  1.74197390E+01 -7.46217503E-01  7.14343458E+00
  24   24   24     Cl   17  --   1.76097298E+02  1.64840274E+01 -7.35072933E-01  7.14415080E+00
  25   25   25     Cl   17  --   1.75930579E+02  1.69226795E+01 -7.60242162E-01  7.14018932E+00
  26   26   26     Cl   17  --   1.76419683E+02  1.82403309E+01 -7.72906210E-01  7.13803367E+00
  27   27   27     Cl   17  --   1.76501586E+02  1.68610239E+01 -7.58309375E-01  7.13841193E+00
  28   28   28     Cl   17  --   1.76631708E+02  1.79616097E+01 -7.69998859E-01  7.13866924E+00
  29   29   29     Cl   17  --   3.09166746E+02  1.72272943E+01 -5.25489812E-01  7.07232383E+00
  30   30   30     Cl   17  --   1.96835601E+02  1.67094207E+01 -7.05517899E-01  7.15669676E+00
  31   31   31     Cl   17  --   2.05225779E+02  1.68084299E+01 -6.90328469E-01  7.15817903E+00
  32   32   32     Cl   17  --   3.15606034E+02  1.66687067E+01 -5.29565696E-01  7.07680322E+00
  33   33   33     In   49  --   1.85830539E+02  4.64781624E+01  2.28615747E+00  1.25839523E+01
  34   34   34     In   49  --   1.84808021E+02  4.68000181E+01  2.28986401E+00  1.25828505E+01
  35   35   35     In   49  --   1.85472075E+02  4.74925189E+01  2.28991290E+00  1.25830022E+01
  36   36   36     In   49  --   1.91839057E+02  4.68521361E+01  2.29341626E+00  1.25845838E+01
  37   37   37     In   49  --   2.09260699E+02  4.69424395E+01  2.29158093E+00  1.25828141E+01
  38   38   38     In   49  --   2.08043785E+02  4.83063657E+01  2.28596977E+00  1.25819575E+01
  39   39   39     In   49  --   1.91524037E+02  4.70829871E+01  2.28980758E+00  1.25838481E+01
  40   40   40     In   49  --   2.09709815E+02  4.90160687E+01  2.28936123E+00  1.25815678E+01
  41   41   41     Te   52  --   2.22928488E+02  5.00123983E+01  2.37023369E+00  5.50799655E+00
  42   42   42     Te   52  --   2.23637444E+02  5.13423803E+01  2.37435687E+00  5.50813915E+00
------------------------------------------------------------------------------------------------
  Sum                            8.53879102E+03  1.02814587E+03 -1.41226142E-10  3.39999998E+02
```

critic2 took 24.5 s, reading the grids included, with 16 threads (AMD EPYC).

| Element | Valence | Mean N | Hirshfeld charge (e) | Bader charge (e) |
| --- | --- | --- | --- | --- |
| In | 13 | 12.583 | +0.417 | +1.725 |
| Te | 6 | 5.508 | +0.492 | +1.822 |
| Cl | 7 | 7.135 | -0.135 | -0.545 |

The nominal charges are oxidation states that were assumed with the composition, and not calculated, so they need not be this structure's. Against them the mean Bader charges are In +1.72 for +3 (57%), Te +1.82 for +4 (46%) and Cl -0.55 for -1 (55%).

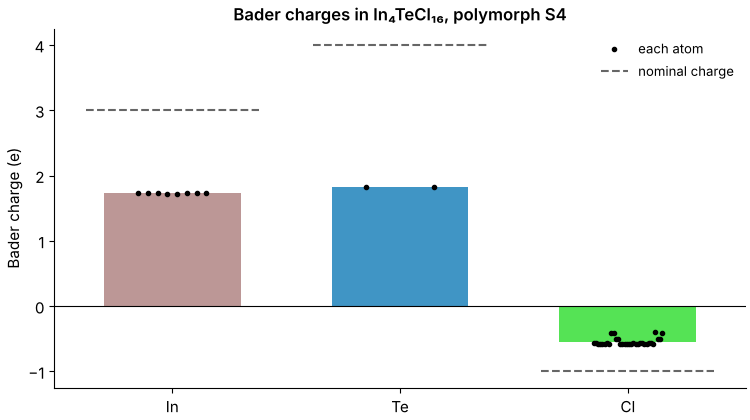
The Bader charge of each atom (dots) and each element's mean (bars), with the assumed nominal charges (dashed).

Neighbours are pairs with no third atom in the sphere that they span, and within 1.2 times either atom's nearest distance, with each distance scaled by the two covalent radii. A contact with under a fifth of the density of the densest one between the same elements is left out, as is one whose line dips twice. Along each pair's straight line the density of all electrons was interpolated, and its least value found. That lies close to the bond critical point of an unbent bond. It is low where closed shells touch, and higher where electrons are shared. Its place divides the distance into two radii.

| Pair | Distance (Å) | In the cell | Least density (e/Å³) | First radius (Å) | Second radius (Å) |
| --- | --- | --- | --- | --- | --- |
| Te2–Cl29 | 2.334 | 1 | 0.708 | 1.12 | 1.21 |
| Te1–Cl9 | 2.335 | 1 | 0.707 | 1.12 | 1.21 |
| Te1–Cl32 | 2.337 | 1 | 0.704 | 1.12 | 1.22 |
| Te2–Cl10 | 2.337 | 1 | 0.703 | 1.12 | 1.22 |
| Te2–Cl11 | 2.540 | 1 | 0.484 | 1.24 | 1.30 |
| Te1–Cl31 | 2.543 | 1 | 0.481 | 1.25 | 1.30 |
| Te2–Cl30 | 2.552 | 1 | 0.473 | 1.25 | 1.30 |
| Te1–Cl12 | 2.554 | 1 | 0.472 | 1.25 | 1.30 |
| Te1–Cl30 | 2.934 | 1 | 0.234 | 1.47 | 1.47 |
| Te2–Cl12 | 2.936 | 1 | 0.233 | 1.47 | 1.47 |
| Te1–Cl11 | 2.964 | 1 | 0.222 | 1.48 | 1.48 |
| Te2–Cl31 | 2.974 | 1 | 0.218 | 1.49 | 1.49 |
| In3–Cl23 | 2.526 | 1 | 0.395 | 1.19 | 1.34 |
| In4–Cl22 | 2.526 | 1 | 0.395 | 1.19 | 1.34 |
| In1–Cl1 | 2.527 | 1 | 0.394 | 1.19 | 1.34 |
| In1–Cl2 | 2.527 | 1 | 0.394 | 1.19 | 1.34 |
| In1–Cl25 | 2.527 | 1 | 0.394 | 1.19 | 1.34 |
| In2–Cl2 | 2.527 | 1 | 0.394 | 1.19 | 1.34 |
| In2–Cl1 | 2.527 | 1 | 0.394 | 1.19 | 1.34 |
| In5–Cl18 | 2.527 | 1 | 0.394 | 1.19 | 1.34 |
| In6–Cl17 | 2.527 | 1 | 0.394 | 1.19 | 1.34 |
| In7–Cl28 | 2.527 | 1 | 0.394 | 1.19 | 1.34 |
| In8–Cl8 | 2.527 | 1 | 0.394 | 1.19 | 1.34 |
| In4–Cl13 | 2.528 | 1 | 0.393 | 1.19 | 1.34 |
| In5–Cl26 | 2.528 | 1 | 0.393 | 1.19 | 1.34 |
| In2–Cl16 | 2.529 | 1 | 0.392 | 1.19 | 1.34 |
| In3–Cl24 | 2.529 | 1 | 0.393 | 1.19 | 1.34 |
| In4–Cl23 | 2.529 | 1 | 0.392 | 1.19 | 1.34 |
| In7–Cl24 | 2.529 | 1 | 0.392 | 1.19 | 1.34 |
| In8–Cl27 | 2.529 | 1 | 0.392 | 1.19 | 1.34 |
| In3–Cl21 | 2.530 | 1 | 0.391 | 1.19 | 1.34 |
| In4–Cl14 | 2.530 | 1 | 0.391 | 1.19 | 1.34 |
| In6–Cl19 | 2.530 | 1 | 0.391 | 1.19 | 1.34 |
| In7–Cl7 | 2.530 | 1 | 0.392 | 1.19 | 1.34 |
| In5–Cl19 | 2.531 | 1 | 0.391 | 1.19 | 1.34 |
| In1–Cl20 | 2.532 | 1 | 0.390 | 1.19 | 1.34 |
| In4–Cl21 | 2.532 | 1 | 0.390 | 1.19 | 1.34 |
| In5–Cl5 | 2.532 | 1 | 0.390 | 1.19 | 1.34 |
| In2–Cl15 | 2.533 | 1 | 0.389 | 1.19 | 1.34 |
| In5–Cl15 | 2.533 | 1 | 0.390 | 1.19 | 1.34 |
| In6–Cl26 | 2.533 | 1 | 0.389 | 1.19 | 1.34 |
| In6–Cl20 | 2.533 | 1 | 0.389 | 1.19 | 1.34 |
| In6–Cl6 | 2.533 | 1 | 0.389 | 1.19 | 1.34 |
| In7–Cl3 | 2.533 | 1 | 0.389 | 1.19 | 1.34 |
| In7–Cl27 | 2.533 | 1 | 0.389 | 1.19 | 1.34 |
| In8–Cl7 | 2.533 | 1 | 0.390 | 1.19 | 1.34 |
| In8–Cl4 | 2.533 | 1 | 0.389 | 1.19 | 1.34 |
| In1–Cl16 | 2.534 | 1 | 0.388 | 1.19 | 1.34 |
| In3–Cl13 | 2.534 | 1 | 0.388 | 1.19 | 1.34 |
| In5–Cl6 | 2.534 | 1 | 0.388 | 1.19 | 1.34 |
| In6–Cl5 | 2.534 | 1 | 0.388 | 1.19 | 1.34 |
| In8–Cl14 | 2.534 | 1 | 0.388 | 1.19 | 1.34 |
| In3–Cl3 | 2.536 | 1 | 0.387 | 1.19 | 1.34 |
| In3–Cl22 | 2.536 | 1 | 0.387 | 1.19 | 1.34 |
| In7–Cl8 | 2.536 | 1 | 0.386 | 1.19 | 1.34 |
| In8–Cl28 | 2.536 | 1 | 0.386 | 1.19 | 1.34 |
| In1–Cl17 | 2.537 | 1 | 0.385 | 1.19 | 1.34 |
| In2–Cl25 | 2.538 | 1 | 0.385 | 1.19 | 1.35 |
| In4–Cl4 | 2.538 | 1 | 0.385 | 1.19 | 1.35 |
| In2–Cl18 | 2.539 | 1 | 0.384 | 1.19 | 1.35 |

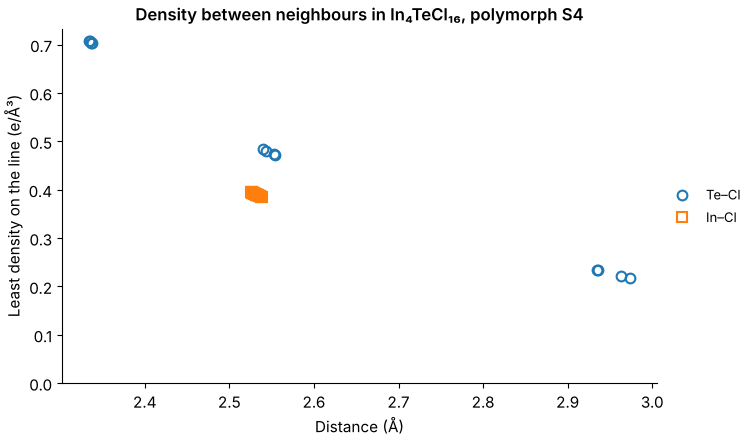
The least electron density on the straight line between each pair of neighbours, against their distance.

This is the density in e/Å³ along the densest contact of each pair of elements, against the share of the way from the first atom to the second.

| Share | Te–Cl, 2.33 Å | In–Cl, 2.53 Å |
| --- | --- | --- |
| 0.15 | 32.1 | 22.2 |
| 0.20 | 16 | 12 |
| 0.25 | 6.26 | 5.08 |
| 0.30 | 2.54 | 2.1 |
| 0.35 | 1.29 | 0.953 |
| 0.40 | 0.866 | 0.536 |
| 0.45 | 0.728 | 0.406 |
| 0.50 | 0.714 | 0.408 |
| 0.55 | 0.787 | 0.498 |
| 0.60 | 0.943 | 0.672 |
| 0.65 | 1.18 | 0.945 |
| 0.70 | 1.5 | 1.32 |
| 0.75 | 1.83 | 1.76 |
| 0.80 | 2.46 | 2.24 |
| 0.85 | 7.3 | 5.07 |

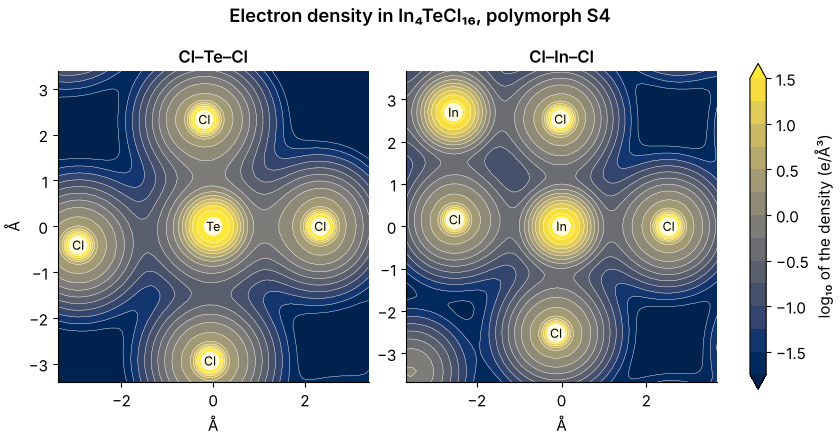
The density of all electrons in planes through Cl–Te–Cl and Cl–In–Cl, with contours a quarter of a decade apart. Atoms within 0.35 Å of a plane are labelled.

The electron localisation function, ELF, is near 1 where electrons pair, 0.5 in a uniform gas, and near 0 between closed shells. It was found from the smooth valence orbitals on a grid of 40×70×108 points, so it is only qualitative near a nucleus, and means nothing inside the cores. These are its values along the same lines.

| Share | Te–Cl | In–Cl |
| --- | --- | --- |
| 0.25 | 0.77 | 0.13 |
| 0.30 | 0.77 | 0.21 |
| 0.35 | 0.75 | 0.21 |
| 0.40 | 0.73 | 0.17 |
| 0.45 | 0.72 | 0.18 |
| 0.50 | 0.72 | 0.36 |
| 0.55 | 0.74 | 0.63 |
| 0.60 | 0.77 | 0.79 |
| 0.65 | 0.79 | 0.85 |
| 0.70 | 0.78 | 0.86 |
| 0.75 | 0.71 | 0.84 |

| Pair | Mean ELF where the density is least |
| --- | --- |
| Te–Cl | 0.52 |
| In–Cl | 0.23 |

Its maxima above 0.6 that lie over 0.45 Å from every nucleus mark bonding pairs, lone pairs, or the closed outer shell of an anion or a cation. One this close to a heavy atom can lie inside its core. In a void with almost no density the function is unreliable. Those over 0.5 Å beyond the nearest atom's covalent radius aren't listed. This is the highest beside each site.

| Nearest site | ELF | Fractional position | Distance (Å) | Next nearest | Its distance (Å) |
| --- | --- | --- | --- | --- | --- |
| Te2 | 0.95 | 0.825 0.586 0.843 | 0.69 | Cl31 | 2.29 |
| Te1 | 0.95 | 0.325 0.471 0.843 | 0.68 | Cl11 | 2.29 |
| Cl2 | 0.91 | 0.250 0.486 0.611 | 0.80 | In2 | 2.88 |
| Cl29 | 0.91 | 0.050 0.814 0.769 | 0.77 | Te2 | 2.62 |
| Cl23 | 0.91 | 0.950 0.643 0.037 | 0.77 | In3 | 2.88 |
| Cl3 | 0.91 | 0.050 0.443 0.231 | 0.78 | In7 | 2.85 |
| Cl13 | 0.91 | 0.200 0.829 0.231 | 0.78 | In4 | 2.85 |
| Cl16 | 0.91 | 0.075 0.571 0.370 | 0.78 | In1 | 2.87 |
| Cl25 | 0.91 | 0.575 0.486 0.370 | 0.78 | Cl21 | 2.87 |
| Cl14 | 0.91 | 0.550 0.943 0.231 | 0.78 | In4 | 2.83 |
| Cl28 | 0.91 | 0.700 0.329 0.231 | 0.76 | In7 | 2.83 |
| Cl26 | 0.91 | 0.075 0.986 0.370 | 0.80 | In5 | 2.86 |
| Cl15 | 0.91 | 0.650 0.786 0.417 | 0.77 | In5 | 2.82 |
| Cl1 | 0.91 | 0.750 0.571 0.611 | 0.81 | In1 | 2.87 |
| Cl5 | 0.91 | 0.825 0.900 0.574 | 0.78 | In6 | 2.88 |
| Cl27 | 0.91 | 0.200 0.057 0.231 | 0.80 | In8 | 2.84 |
| Cl9 | 0.91 | 0.575 0.257 0.769 | 0.78 | Te1 | 2.61 |
| Cl21 | 0.91 | 0.625 0.657 0.278 | 0.80 | In4 | 2.85 |
| Cl22 | 0.91 | 0.450 0.743 0.037 | 0.76 | In4 | 2.89 |
| Cl20 | 0.91 | 0.150 0.271 0.417 | 0.78 | In6 | 2.80 |
| Cl7 | 0.91 | 0.875 0.329 0.074 | 0.82 | In8 | 2.90 |
| Cl19 | 0.91 | 0.575 0.071 0.370 | 0.81 | In6 | 2.86 |
| Cl24 | 0.91 | 0.350 0.443 0.037 | 0.75 | In7 | 2.86 |
| Cl4 | 0.91 | 0.825 0.943 0.037 | 0.80 | In4 | 2.85 |
| Cl6 | 0.91 | 0.325 0.157 0.574 | 0.76 | In5 | 2.86 |
| Cl32 | 0.91 | 0.300 0.271 0.935 | 0.77 | Te1 | 2.64 |
| Cl18 | 0.91 | 0.350 0.786 0.611 | 0.76 | In5 | 2.85 |
| Cl10 | 0.91 | 0.800 0.786 0.935 | 0.76 | Te2 | 2.64 |
| Cl8 | 0.91 | 0.475 0.157 0.037 | 0.80 | In8 | 2.80 |
| Cl17 | 0.91 | 0.850 0.271 0.611 | 0.76 | In6 | 2.83 |
| Cl12 | 0.91 | 0.925 0.386 0.750 | 0.77 | Te1 | 2.88 |
| Cl30 | 0.91 | 0.525 0.586 0.704 | 0.78 | Te2 | 2.83 |
| Cl11 | 0.91 | 0.150 0.600 0.944 | 0.80 | Te2 | 2.75 |
| Cl31 | 0.91 | 0.650 0.471 0.944 | 0.81 | Te1 | 2.77 |

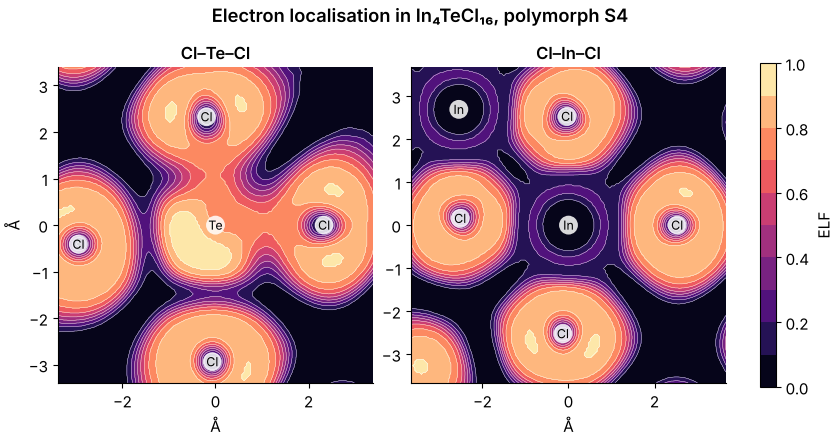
The electron localisation function of the valence electrons in planes through Cl–Te–Cl and Cl–In–Cl. Atoms within 0.35 Å of a plane are labelled, and values inside their cores mean nothing. Any specks or ragged edges where the density is low are numerical noise.

VASP averages an electron's electrostatic energy in the smooth density over a small sphere round each nucleus. Between atoms of one element, a lower energy tends to bind the core electrons more tightly. It isn't a core level, which also feels exchange and correlation, and the true shape of the atom's own shells inside its sphere. So calculated core levels can split by more or less. These are VASP's values in eV, with the atoms in order of atomic number.

```
 average (electrostatic) potential at core
       1-152.3317       2-152.3311       3-152.3238       4-152.3317       5-152.3395
       6-152.3389       7-152.3417       8-152.3335       9-152.6084      10-152.5851
      11-152.1738      12-152.1507      13-152.3431      14-152.3409      15-152.3406
      16-152.3262      17-152.3271      18-152.3255      19-152.3562      20-152.3399
      21-152.3291      22-152.3268      23-152.3269      24-152.3248      25-152.3223
      26-152.3577      27-152.3536      28-152.3452      29-152.6127      30-152.1550
      31-152.1531      32-152.5859      33 -83.0434      34 -83.0533      35 -83.0529
      36 -83.0448      37 -83.0566      38 -83.0666      39 -83.0529      40 -83.0643
      41-100.5062      42-100.5090
```

| Site | Energy at the core (eV) | Below the element's mean (eV) | Madelung potential of the Bader charges (V) | Of the nominal charges (V) |
| --- | --- | --- | --- | --- |
| In1 | -83.043 | -0.01 | -11.78 | -20.65 |
| In2 | -83.053 | 0.00 | -11.75 | -20.60 |
| In3 | -83.053 | 0.00 | -11.70 | -20.46 |
| In4 | -83.045 | -0.01 | -11.83 | -20.81 |
| In5 | -83.057 | 0.00 | -11.94 | -21.11 |
| In6 | -83.067 | +0.01 | -11.90 | -21.04 |
| In7 | -83.053 | 0.00 | -11.83 | -20.81 |
| In8 | -83.064 | +0.01 | -11.87 | -20.96 |
| Te1 | -100.506 | 0.00 | -12.32 | -25.84 |
| Te2 | -100.509 | 0.00 | -12.32 | -25.84 |
| Cl1 | -152.332 | -0.01 | +6.59 | +11.46 |
| Cl2 | -152.331 | -0.02 | +6.59 | +11.47 |
| Cl3 | -152.324 | -0.02 | +6.42 | +10.97 |
| Cl4 | -152.332 | -0.01 | +6.19 | +10.30 |
| Cl5 | -152.339 | -0.01 | +6.14 | +10.18 |
| Cl6 | -152.339 | -0.01 | +6.15 | +10.19 |
| Cl7 | -152.342 | 0.00 | +6.26 | +10.65 |
| Cl8 | -152.333 | -0.01 | +6.20 | +10.36 |
| Cl9 | -152.608 | +0.26 | +3.30 | +8.83 |
| Cl10 | -152.585 | +0.24 | +3.47 | +9.08 |
| Cl11 | -152.174 | -0.17 | +5.47 | +12.57 |
| Cl12 | -152.151 | -0.20 | +5.45 | +12.47 |
| Cl13 | -152.343 | 0.00 | +6.39 | +10.90 |
| Cl14 | -152.341 | -0.01 | +6.33 | +10.73 |
| Cl15 | -152.341 | -0.01 | +6.36 | +10.80 |
| Cl16 | -152.326 | -0.02 | +6.41 | +10.94 |
| Cl17 | -152.327 | -0.02 | +6.25 | +10.58 |
| Cl18 | -152.326 | -0.02 | +6.25 | +10.56 |
| Cl19 | -152.356 | +0.01 | +6.31 | +10.69 |
| Cl20 | -152.340 | -0.01 | +6.36 | +10.80 |
| Cl21 | -152.329 | -0.02 | +6.42 | +10.99 |
| Cl22 | -152.327 | -0.02 | +6.31 | +10.77 |
| Cl23 | -152.327 | -0.02 | +6.65 | +11.62 |
| Cl24 | -152.325 | -0.02 | +6.65 | +11.62 |
| Cl25 | -152.322 | -0.02 | +6.40 | +10.93 |
| Cl26 | -152.358 | +0.01 | +6.32 | +10.70 |
| Cl27 | -152.354 | +0.01 | +6.34 | +10.76 |
| Cl28 | -152.345 | 0.00 | +6.38 | +10.87 |
| Cl29 | -152.613 | +0.27 | +3.28 | +8.80 |
| Cl30 | -152.155 | -0.19 | +5.45 | +12.47 |
| Cl31 | -152.153 | -0.19 | +5.27 | +12.23 |
| Cl32 | -152.586 | +0.24 | +3.48 | +9.10 |

The Madelung potentials are Ewald sums over point charges at the other nuclei. A higher one binds electrons more tightly, but it leaves out the atom's own charge and the shapes of its neighbours, so it need not follow small shifts. Their energy, E = ½ Σ qV, is -3.72 eV per atom with the Bader charges and -12.52 with the nominal ones.

## Thermal expansion and heat capacity of polymorph S4

The phonons here are calculated in the learned interatomic potential that was used for the structure search.

A harmonic crystal doesn't expand. A real one does because its frequencies change with strain, so that straining it can lower the phonons' free energy at the cost of some elastic energy. Two routes are taken. The first expands to first order about the static structure, which gives every direction. The second finds the least of the free energy over several volumes, which also gives the bulk modulus against temperature, but it keeps the static shape of the cell at each volume. Neither includes the change of frequency that the phonons' own amplitudes bring.

### Polymorph S4

The structure (P1, 42 atoms) was taken from DFT and relaxed again in the learned potential, since phonons need a structure at rest in the forces that are used. Its volume went from 30.127 to 29.418 Å³ per atom, a change of −2.4%, and the furthest that an atom moved within the cell was 0.152 Å. The conventional cell is then a = 6.408, b = 10.991 and c = 17.686 Å, with α = 89.9°, β = 82.7° and γ = 89.9°.

The force constants come from moving each of the 42 atoms of the primitive cell by ±0.02 Å along three axes, in a supercell of 1428 atoms whose shortest repeat is 36.3 Å. On a mesh of 12×8×4 wave vectors, which avoids Γ, the frequencies reach 11.44 THz and average 5.01 THz. As interpolated, the lowest is imaginary, at 0.07i THz, and the 0.01% of the modes that are imaginary or under 0.1 THz are left out of every sum.

The softest interpolated modes were calculated again in supercells that hold their wave vectors, which are given in the conventional cell's reciprocal axes.

| q | Atoms in the supercell | Lowest mode as interpolated (THz) | Calculated directly (THz) |
| --- | --- | --- | --- |
| (−1/17, −3/17, −2/17) | 714 | 0.14i | 0.23 |
| (0, 0, −1/2) | 84 | 0.14i | 0.23 |

The mesh's modes are spread as follows, per atom of the crystal. Each mode is divided among the elements by their shares of its kinetic energy.

| Frequency (THz) | All | Cl | In | Te |
| --- | --- | --- | --- | --- |
| 0.00 to 0.38 | 0.0113 | 0.0059 | 0.0027 | 0.0027 |
| 0.38 to 0.76 | 0.0765 | 0.0433 | 0.0138 | 0.0194 |
| 0.76 to 1.14 | 0.1286 | 0.0738 | 0.0424 | 0.0124 |
| 1.14 to 1.52 | 0.1407 | 0.0757 | 0.0573 | 0.0077 |
| 1.52 to 1.91 | 0.1522 | 0.0820 | 0.0593 | 0.0108 |
| 1.91 to 2.29 | 0.0835 | 0.0423 | 0.0325 | 0.0086 |
| 2.29 to 2.67 | 0.2004 | 0.1553 | 0.0310 | 0.0142 |
| 2.67 to 3.05 | 0.2191 | 0.1828 | 0.0307 | 0.0057 |
| 3.05 to 3.43 | 0.1152 | 0.0936 | 0.0202 | 0.0014 |
| 3.43 to 3.81 | 0.1654 | 0.1241 | 0.0399 | 0.0014 |
| 3.81 to 4.19 | 0.1510 | 0.0761 | 0.0716 | 0.0033 |
| 4.19 to 4.57 | 0.1749 | 0.1475 | 0.0185 | 0.0089 |
| 4.57 to 4.96 | 0.0187 | 0.0163 | 0.0001 | 0.0023 |
| 4.96 to 5.34 | 0.0484 | 0.0448 | 0.0004 | 0.0032 |
| 5.34 to 5.72 | 0.0846 | 0.0818 | 0.0004 | 0.0024 |
| 5.72 to 6.10 | 0.0503 | 0.0490 | 0.0013 | 0.0001 |
| 6.10 to 6.48 | 0.0434 | 0.0418 | 0.0015 | 0.0001 |
| 6.48 to 6.86 | 0.1080 | 0.1040 | 0.0033 | 0.0007 |
| 6.86 to 7.24 | 0.1141 | 0.1017 | 0.0085 | 0.0039 |
| 7.24 to 7.62 | 0.1078 | 0.0840 | 0.0162 | 0.0075 |
| 7.62 to 8.01 | 0.1414 | 0.1102 | 0.0303 | 0.0008 |
| 8.01 to 8.39 | 0.1282 | 0.1070 | 0.0198 | 0.0014 |
| 8.39 to 8.77 | 0.2491 | 0.2251 | 0.0227 | 0.0014 |
| 8.77 to 9.15 | 0.1843 | 0.1388 | 0.0443 | 0.0012 |
| 9.15 to 9.53 | 0.0074 | 0.0046 | 0.0025 | 0.0003 |
| 10.67 to 11.06 | 0.0384 | 0.0295 | 0.0001 | 0.0088 |
| 11.06 to 11.44 | 0.0568 | 0.0447 | 0.0001 | 0.0120 |

#### Heat capacity and entropy

With x = hν/kT, a mode adds k·x²eˣ/(eˣ − 1)² to the heat capacity, k[x/(eˣ − 1) − ln(1 − e⁻ˣ)] to the entropy, and hν/2 + kT ln(1 − e⁻ˣ) to the free energy. These are averaged over the mesh, and given per atom. The mean square frequency is 33.42 THz², which corresponds to a Debye temperature of (h/k)·√(5⟨ν²⟩/3) = 358 K.

| T (K) | Free energy (meV) | Energy (meV) | Entropy (k) | Cv (k) | Cv (J/(g K)) |
| --- | --- | --- | --- | --- | --- |
| 0 | 31.07 | 31.07 | 0.0000 | 0.0000 | 0.0000 |
| 30 | 30.76 | 31.66 | 0.3465 | 0.5732 | 0.0867 |
| 40 | 30.38 | 32.26 | 0.5454 | 0.8186 | 0.1238 |
| 50 | 29.82 | 33.06 | 0.7527 | 1.0438 | 0.1579 |
| 75 | 27.63 | 35.85 | 1.2706 | 1.5246 | 0.2307 |
| 100 | 24.36 | 39.55 | 1.7624 | 1.8944 | 0.2866 |
| 125 | 20.07 | 43.94 | 2.2157 | 2.1636 | 0.3273 |
| 150 | 14.84 | 48.82 | 2.6282 | 2.3556 | 0.3564 |
| 200 | 1.93 | 59.53 | 3.3420 | 2.5933 | 0.3923 |
| 250 | −13.78 | 71.01 | 3.9360 | 2.7241 | 0.4121 |
| 300 | −31.86 | 82.93 | 4.4402 | 2.8019 | 0.4239 |
| 350 | −51.95 | 95.12 | 4.8761 | 2.8514 | 0.4314 |
| 400 | −73.80 | 107.48 | 5.2591 | 2.8846 | 0.4364 |
| 450 | −97.21 | 119.96 | 5.6003 | 2.9079 | 0.4399 |
| 500 | −122.01 | 132.53 | 5.9076 | 2.9248 | 0.4425 |
| 600 | −175.29 | 157.84 | 6.4430 | 2.9472 | 0.4459 |
| 700 | −232.82 | 183.30 | 6.8985 | 2.9609 | 0.4480 |
| 800 | −294.01 | 208.86 | 7.2945 | 2.9699 | 0.4493 |
| 900 | −358.41 | 234.48 | 7.6446 | 2.9761 | 0.4503 |
| 1000 | −425.66 | 260.14 | 7.9584 | 2.9805 | 0.4509 |

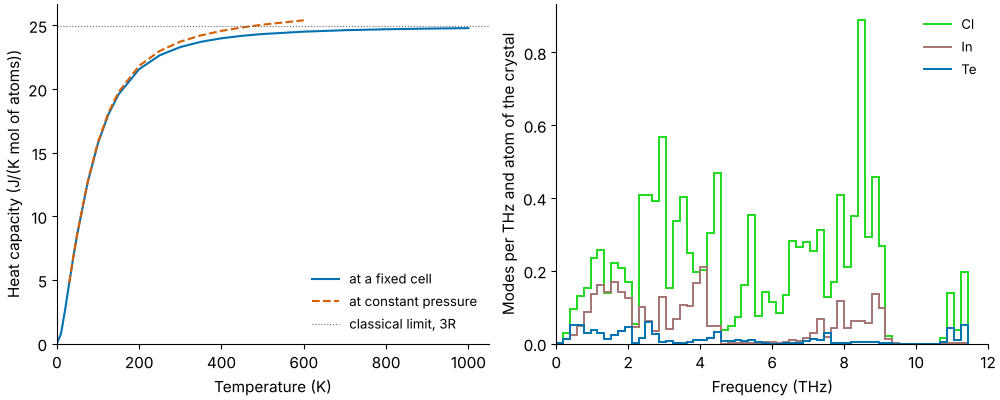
The lattice's heat capacity in S4 (left), and the density of the phonons from which it comes, divided among the elements by their shares of each mode's kinetic energy (right). The curve at constant pressure ends before the strain from warming passes 1.7% in the mean or 3% in one direction.

#### Stiffness

The cell was strained by ±0.6% in each of the six Voigt directions, with shears as engineering strains, and its atoms were relaxed each time. x, y and z are the Cartesian axes in which the conventional cell's unit vectors are a = (1.000, 0.000, 0.000), b = (0.001, −1.000, 0.000), c = (0.127, 0.000, −0.992). Stresses are in GPa, and positive in tension.

| Strain | xx | yy | zz | yz | xz | xy | Energy (meV/atom) | Largest shift (Å) |
| --- | --- | --- | --- | --- | --- | --- | --- | --- |
| +xx | 0.193 | 0.079 | 0.021 | −0.001 | 0.001 | 0.000 | 0.109 | 0.014 |
| −xx | −0.199 | −0.081 | −0.022 | 0.001 | −0.001 | 0.000 | 0.111 | 0.013 |
| +yy | 0.079 | 0.178 | 0.020 | 0.000 | 0.003 | 0.000 | 0.101 | 0.019 |
| −yy | −0.081 | −0.184 | −0.022 | 0.000 | −0.003 | 0.000 | 0.101 | 0.020 |
| +zz | 0.020 | 0.020 | 0.095 | 0.000 | 0.005 | −0.001 | 0.055 | 0.018 |
| −zz | −0.023 | −0.022 | −0.104 | 0.001 | −0.007 | 0.001 | 0.056 | 0.022 |
| +yz | −0.001 | 0.000 | −0.002 | 0.019 | −0.001 | 0.003 | 0.010 | 0.018 |
| −yz | 0.000 | 0.000 | 0.000 | −0.019 | 0.000 | −0.003 | 0.010 | 0.017 |
| +xz | 0.000 | 0.003 | 0.005 | −0.001 | 0.021 | 0.000 | 0.012 | 0.018 |
| −xz | −0.001 | −0.004 | −0.008 | 0.001 | −0.021 | 0.000 | 0.014 | 0.019 |
| +xy | 0.000 | −0.001 | −0.001 | 0.003 | 0.000 | 0.049 | 0.029 | 0.015 |
| −xy | −0.001 | 0.000 | 0.001 | −0.003 | 0.000 | −0.049 | 0.027 | 0.016 |

Each column of the stiffness is the difference between two such stresses over 0.012. So C₁₁ = (0.193 − (−0.199))/0.012 = 32.7 GPa. Making the matrix symmetric and giving it the relaxed structure's symmetry changes no entry by more than 0.1 GPa.

| C (GPa) | xx | yy | zz | yz | xz | xy |
| --- | --- | --- | --- | --- | --- | --- |
| xx | 32.7 | 13.3 | 3.6 | −0.1 | 0.1 | 0.1 |
| yy | 13.3 | 30.2 | 3.5 | 0.0 | 0.6 | 0.0 |
| zz | 3.6 | 3.5 | 16.6 | −0.1 | 1.0 | −0.2 |
| yz | −0.1 | 0.0 | −0.1 | 3.1 | −0.1 | 0.4 |
| xz | 0.1 | 0.6 | 1.0 | −0.1 | 3.6 | 0.0 |
| xy | 0.1 | 0.0 | −0.2 | 0.4 | 0.0 | 8.2 |

Its least eigenvalue is 3.1 GPa, so it resists every strain. Its inverse is the compliance S, and one over the sum of S's upper left nine entries is the static bulk modulus under even pressure, 11.1 GPa.

#### Grüneisen parameters

The force constants were calculated again in each of the twelve strained cells. A mode with eigenvector e and angular frequency ω then has γᵢ = −⟨e|∂D/∂εᵢ|e⟩/(2ω²) = −∂ln ω/∂εᵢ, where D is the dynamical matrix, and its volume parameter is the mean of γ along x, y and z. The optical modes at Γ are these. Modes within 0.005 THz share their mean. No separate long-range electric term is added to the phonons, so the splitting of longitudinal from transverse optical modes is missing at Γ and rough near it.

| Mode | THz | Mostly | γ xx | γ yy | γ zz | γ volume |
| --- | --- | --- | --- | --- | --- | --- |
| 4 | 0.47 | Cl 70% | −1.45 | −0.27 | −1.46 | −1.06 |
| 5 | 0.51 | Cl 51% | 2.09 | 1.12 | 7.08 | 3.43 |
| 6 | 0.54 | Cl 49% | 2.00 | 1.61 | 7.95 | 3.86 |
| 7 | 0.55 | Cl 52% | 1.15 | 2.11 | 6.13 | 3.13 |
| 8 | 0.59 | Cl 70% | −0.04 | 0.28 | 4.68 | 1.64 |
| 9 | 0.84 | Cl 78% | −1.67 | −0.40 | −6.73 | −2.93 |
| 10 | 0.95 | Cl 62% | 2.09 | 0.20 | 4.50 | 2.26 |
| 11 | 0.98 | Cl 54% | 3.21 | 0.02 | 2.07 | 1.77 |
| 12 | 1.04 | Cl 69% | 2.07 | 0.43 | 7.10 | 3.20 |
| 13 | 1.15 | In 49% | 2.11 | 1.71 | 6.65 | 3.49 |
| 14 | 1.22 | Cl 50% | 1.71 | 1.94 | 6.56 | 3.40 |
| 15 | 1.36 | In 46% | 0.77 | 0.34 | 3.95 | 1.69 |
| 16 | 1.38 | In 57% | 0.96 | 0.23 | 2.56 | 1.25 |
| 17 | 1.52 | Cl 74% | 3.82 | 0.45 | 1.69 | 1.99 |
| 18 | 1.54 | In 53% | 0.13 | 1.16 | 1.75 | 1.01 |
| 19 | 1.55 | Cl 59% | 0.58 | 0.52 | 2.01 | 1.04 |
| 20 | 1.81 | Cl 74% | 1.38 | 0.84 | 4.69 | 2.30 |
| 21 | 1.95 | Cl 74% | 1.21 | 0.01 | 1.42 | 0.88 |
| 22 | 2.01 | In 79% | 0.05 | −0.16 | −0.10 | −0.07 |
| 23 | 2.04 | In 57% | 0.28 | 0.12 | 0.56 | 0.32 |
| 24 | 2.09 | Cl 63% | 0.99 | 0.26 | 2.21 | 1.16 |
| 25 | 2.42 | Cl 79% | 1.28 | 2.08 | 0.17 | 1.17 |
| 26 | 2.44 | Cl 74% | 0.48 | 0.10 | 0.71 | 0.43 |
| 27 | 2.50 | Cl 78% | 1.10 | 2.02 | 0.51 | 1.21 |
| 28 | 2.56 | Cl 72% | 0.73 | 0.49 | 0.32 | 0.52 |
| 29 | 2.57 | Cl 96% | 1.39 | 0.91 | 0.60 | 0.97 |
| 30 | 2.58 | Cl 78% | 0.33 | 0.87 | 0.44 | 0.55 |
| 31 | 2.59 | In 57% | 0.40 | −0.19 | 0.24 | 0.15 |
| 32 | 2.60 | Cl 91% | 1.12 | 0.92 | 0.85 | 0.96 |
| 33 | 2.62 | Cl 69% | 0.63 | 0.48 | 0.68 | 0.60 |
| 34 | 2.64 | Cl 63% | −0.10 | 0.55 | 0.75 | 0.40 |
| 35 | 2.77 | Cl 95% | 0.82 | 1.59 | 0.68 | 1.03 |
| 36 | 2.78 | Cl 95% | 0.76 | 1.70 | 0.75 | 1.07 |
| 37 | 2.82 | Cl 94% | 0.21 | 0.46 | 1.15 | 0.61 |
| 38 | 2.93 | Cl 70% | 0.77 | 0.53 | 0.19 | 0.50 |
| 39 | 2.95 | Cl 66% | 0.53 | 0.76 | 0.28 | 0.52 |
| 40 | 2.97 | Cl 57% | 0.44 | 1.29 | 0.25 | 0.66 |
| 41 | 2.99 | Cl 68% | 0.75 | 1.43 | 0.28 | 0.82 |
| 42 | 3.00 | Cl 83% | 1.08 | 1.49 | 0.51 | 1.03 |
| 43 | 3.01 | Cl 91% | 1.46 | 1.64 | 0.36 | 1.15 |
| 44 | 3.11 | Cl 89% | 0.57 | 0.56 | 1.27 | 0.80 |
| 45 | 3.31 | Cl 90% | 1.47 | 0.77 | 0.43 | 0.89 |
| 46 | 3.32 | Cl 88% | 1.47 | 0.77 | 0.43 | 0.89 |
| 47 | 3.34 | Cl 88% | 1.07 | 0.81 | 0.43 | 0.77 |
| 48 | 3.37 | Cl 88% | 1.79 | 0.77 | 0.70 | 1.09 |
| 49 | 3.54 | Cl 80% | 0.85 | 0.06 | 0.56 | 0.49 |
| 50 | 3.55 | Cl 79% | 0.76 | 0.16 | 0.65 | 0.52 |
| 51 | 3.57 | Cl 80% | 0.16 | 0.88 | 0.67 | 0.57 |
| 52 | 3.59 | Cl 78% | 0.21 | 0.97 | 0.69 | 0.62 |
| 53 | 3.67 | Cl 98% | 1.80 | 1.90 | 0.59 | 1.43 |
| 54 | 3.70 | Cl 99% | 1.82 | 1.87 | 0.77 | 1.48 |
| 55 | 3.75 | Cl 98% | 0.56 | 0.31 | 0.90 | 0.59 |
| 56 | 3.88 | Cl 72% | 0.00 | 0.13 | 0.35 | 0.16 |
| 57 | 4.02 | In 81% | 0.03 | −0.10 | 0.06 | 0.00 |
| 58 | 4.02 | In 80% | −0.05 | −0.02 | 0.11 | 0.02 |
| 59 | 4.02 | In 81% | −0.05 | −0.02 | 0.11 | 0.02 |
| 60 | 4.03 | In 81% | −0.05 | −0.02 | 0.11 | 0.02 |
| 61 | 4.17 | In 61% | 0.08 | 0.31 | 0.22 | 0.20 |
| 62 | 4.20 | In 54% | −0.06 | 0.23 | 0.17 | 0.11 |
| 63 | 4.24 | Cl 87% | 0.13 | 0.09 | 0.45 | 0.22 |
| 64 | 4.35 | Cl 86% | 0.69 | 0.50 | 0.43 | 0.54 |
| 65 | 4.39 | Cl 97% | 0.24 | 0.19 | 0.39 | 0.27 |
| 66 | 4.41 | Cl 89% | 0.27 | 0.28 | 0.53 | 0.36 |
| 67 | 4.45 | Cl 89% | 0.41 | 0.46 | 0.88 | 0.58 |
| 68 | 4.53 | Cl 95% | −0.02 | 0.17 | 0.93 | 0.36 |
| 69 | 4.58 | Cl 76% | 0.08 | 0.06 | 0.69 | 0.28 |
| 70 | 5.44 | Cl 99% | 1.05 | 0.99 | 0.24 | 0.76 |
| 71 | 5.45 | Cl 99% | 1.01 | 0.95 | 0.20 | 0.72 |
| 72 | 5.46 | Cl 91% | 0.70 | 0.66 | 0.10 | 0.49 |
| 73 | 5.50 | Cl 98% | 0.96 | 0.93 | 0.30 | 0.73 |
| 74 | 5.51 | Cl 95% | 0.81 | 0.83 | 0.24 | 0.63 |
| 75 | 5.55 | Cl 99% | 1.04 | 1.01 | 0.28 | 0.78 |
| 76 | 5.61 | Cl 94% | 0.87 | 0.82 | 0.39 | 0.69 |
| 77 | 5.79 | Cl 94% | 0.54 | 0.90 | 0.14 | 0.52 |
| 78 | 5.82 | Cl 94% | 0.48 | 0.90 | 0.18 | 0.52 |
| 79 | 6.51 | Cl 98% | 1.43 | 0.19 | 0.15 | 0.59 |
| 80 | 6.54 | Cl 97% | 1.43 | 0.21 | 0.19 | 0.61 |
| 81 | 6.59 | Cl 97% | 0.20 | 1.35 | 0.13 | 0.56 |
| 82 | 6.62 | Cl 97% | 0.21 | 1.37 | 0.17 | 0.58 |
| 83 | 6.83 | Cl 83% | 0.51 | 0.42 | −0.01 | 0.31 |
| 84 | 6.92 | Cl 95% | 0.70 | 0.66 | 0.17 | 0.51 |
| 85 | 6.95 | Cl 95% | 1.00 | 0.32 | 0.22 | 0.51 |
| 86 | 6.99 | Cl 97% | 0.96 | 0.35 | 0.26 | 0.52 |
| 87 | 7.15 | Cl 82% | 0.55 | 0.37 | 0.28 | 0.40 |
| 88 | 7.18 | Cl 77% | 1.30 | 0.43 | 0.33 | 0.69 |
| 89 | 7.24 | Cl 77% | 1.10 | 0.54 | 0.35 | 0.66 |
| 90 | 7.25 | Cl 78% | 0.59 | 1.03 | 0.30 | 0.64 |
| 91 | 7.30 | Cl 79% | 0.54 | 1.04 | 0.25 | 0.61 |
| 92 | 7.31 | Cl 82% | 0.67 | 0.85 | 0.23 | 0.58 |
| 93 | 7.33 | Cl 81% | 0.53 | 1.06 | 0.28 | 0.62 |
| 94 | 7.51 | Cl 72% | 0.39 | 0.33 | −0.06 | 0.22 |
| 95 | 7.83 | Cl 85% | 0.95 | 0.77 | −0.02 | 0.57 |
| 96 | 7.85 | Cl 84% | 0.94 | 0.79 | 0.02 | 0.58 |
| 97 | 7.88 | Cl 79% | 0.99 | 0.81 | 0.09 | 0.63 |
| 98 | 7.90 | Cl 76% | 0.96 | 0.73 | 0.12 | 0.60 |
| 99 | 8.03 | Cl 72% | 0.82 | 0.65 | 0.14 | 0.54 |
| 100 | 8.05 | Cl 82% | 0.61 | 0.39 | 0.32 | 0.44 |
| 101 | 8.14 | Cl 84% | 0.64 | 0.28 | 0.33 | 0.41 |
| 102 | 8.17 | Cl 76% | 0.44 | 0.41 | 0.11 | 0.32 |
| 103 | 8.21 | Cl 94% | 0.25 | 0.22 | 0.56 | 0.34 |
| 104 | 8.22 | Cl 82% | 0.36 | 0.35 | 0.19 | 0.30 |
| 105 | 8.35 | Cl 99% | 0.30 | 0.33 | 0.20 | 0.27 |
| 106 | 8.41 | Cl 100% | 0.32 | 0.36 | 0.30 | 0.33 |
| 107 | 8.48 | Cl 97% | 0.21 | 0.42 | 0.19 | 0.27 |
| 108 | 8.51 | Cl 96% | 0.26 | 0.41 | 0.25 | 0.30 |
| 109 | 8.54 | Cl 98% | 0.40 | 0.36 | 0.18 | 0.31 |
| 110 | 8.55 | Cl 99% | 0.42 | 0.40 | 0.18 | 0.33 |
| 111 | 8.58 | Cl 99% | 0.33 | 0.41 | 0.10 | 0.28 |
| 112 | 8.60 | Cl 99% | 0.34 | 0.40 | 0.13 | 0.29 |
| 113 | 8.79 | Cl 63% | 0.63 | 0.70 | −0.02 | 0.44 |
| 114 | 8.82 | Cl 78% | 0.37 | 0.38 | 0.12 | 0.29 |
| 115 | 8.86 | Cl 75% | 0.31 | 0.48 | 0.21 | 0.33 |
| 116 | 8.87 | Cl 80% | 0.47 | 0.31 | 0.28 | 0.36 |
| 117 | 8.89 | Cl 80% | 0.25 | 0.45 | 0.19 | 0.30 |
| 118 | 8.91 | Cl 81% | 0.21 | 0.51 | 0.26 | 0.33 |
| 119 | 8.92 | Cl 75% | 0.34 | 0.47 | 0.23 | 0.34 |
| 120 | 8.97 | Cl 75% | 0.37 | 0.40 | 0.34 | 0.37 |
| 121 | 8.97 | Cl 77% | 0.37 | 0.40 | 0.34 | 0.37 |
| 122 | 9.36 | Cl 59% | 0.72 | 0.76 | 0.13 | 0.53 |
| 123 | 10.85 | Cl 77% | −0.06 | 0.00 | −0.09 | −0.05 |
| 124 | 11.14 | Cl 76% | 0.02 | 0.01 | −0.21 | −0.06 |
| 125 | 11.26 | Cl 80% | −0.04 | 0.03 | 0.32 | 0.10 |
| 126 | 11.37 | Cl 78% | 0.03 | 0.05 | 0.39 | 0.15 |

Over the whole mesh, with the branches numbered by frequency at each wave vector:

| Branch | Range (THz) | Mean γ | Its standard deviation | Heat capacity at 300 K (k) | Mostly |
| --- | --- | --- | --- | --- | --- |
| 1 | 0.07i to 0.61 | 2.08 | 1.42 | 0.984 | Cl 55% |
| 2 | 0.15 to 0.74 | 1.53 | 0.90 | 0.999 | Cl 54% |
| 3 | 0.24 to 1.02 | 1.98 | 0.77 | 0.999 | Cl 56% |
| 4 | 0.43 to 1.07 | 1.78 | 0.83 | 0.999 | Cl 60% |
| 5 | 0.49 to 1.20 | 1.50 | 0.76 | 0.998 | Cl 61% |
| 6 | 0.54 to 1.25 | 1.49 | 0.52 | 0.998 | Cl 54% |
| 7 | 0.59 to 1.27 | 1.69 | 0.62 | 0.998 | Cl 53% |
| 8 | 0.65 to 1.29 | 1.65 | 0.86 | 0.998 | Cl 61% |
| 9 | 0.80 to 1.32 | 1.40 | 0.97 | 0.997 | Cl 61% |
| 10 | 0.88 to 1.35 | 1.29 | 0.75 | 0.997 | Cl 62% |
| 11 | 0.95 to 1.42 | 1.34 | 0.78 | 0.997 | Cl 59% |
| 12 | 0.98 to 1.49 | 1.41 | 0.61 | 0.997 | Cl 53% |
| 13 | 1.04 to 1.51 | 1.51 | 0.87 | 0.996 | Cl 50% |
| 14 | 1.13 to 1.54 | 1.41 | 0.70 | 0.996 | Cl 49% |
| 15 | 1.21 to 1.59 | 1.37 | 0.73 | 0.995 | Cl 50% |
| 16 | 1.33 to 1.70 | 1.25 | 0.79 | 0.995 | In 49% |
| 17 | 1.52 to 1.73 | 1.36 | 0.70 | 0.995 | Cl 60% |
| 18 | 1.54 to 1.77 | 0.88 | 0.31 | 0.994 | Cl 50% |
| 19 | 1.57 to 1.80 | 0.85 | 0.28 | 0.994 | In 48% |
| 20 | 1.69 to 1.83 | 1.45 | 0.50 | 0.993 | Cl 64% |
| 21 | 1.82 to 1.95 | 1.12 | 0.38 | 0.993 | Cl 64% |
| 22 | 1.84 to 2.04 | 0.64 | 0.47 | 0.992 | In 46% |
| 23 | 1.87 to 2.41 | 0.52 | 0.31 | 0.991 | In 56% |
| 24 | 1.90 to 2.42 | 0.85 | 0.26 | 0.991 | Cl 54% |
| 25 | 1.92 to 2.48 | 0.75 | 0.23 | 0.990 | Cl 59% |
| 26 | 2.01 to 2.49 | 0.82 | 0.28 | 0.989 | Cl 62% |
| 27 | 2.36 to 2.52 | 1.18 | 0.24 | 0.988 | Cl 80% |
| 28 | 2.40 to 2.53 | 1.10 | 0.35 | 0.987 | Cl 79% |
| 29 | 2.42 to 2.58 | 1.15 | 0.38 | 0.987 | Cl 78% |
| 30 | 2.42 to 2.60 | 1.23 | 0.32 | 0.987 | Cl 84% |
| 31 | 2.44 to 2.64 | 0.73 | 0.45 | 0.986 | Cl 80% |
| 32 | 2.46 to 2.68 | 0.53 | 0.33 | 0.986 | Cl 77% |
| 33 | 2.56 to 2.72 | 0.62 | 0.23 | 0.985 | Cl 81% |
| 34 | 2.62 to 2.74 | 0.62 | 0.28 | 0.985 | Cl 79% |
| 35 | 2.62 to 2.77 | 0.82 | 0.15 | 0.984 | Cl 87% |
| 36 | 2.66 to 2.78 | 0.83 | 0.24 | 0.984 | Cl 86% |
| 37 | 2.76 to 2.88 | 0.63 | 0.08 | 0.983 | Cl 91% |
| 38 | 2.87 to 2.93 | 0.73 | 0.08 | 0.982 | Cl 82% |
| 39 | 2.88 to 2.95 | 0.74 | 0.08 | 0.982 | Cl 83% |
| 40 | 2.90 to 2.99 | 0.81 | 0.11 | 0.982 | Cl 83% |
| 41 | 2.91 to 3.00 | 0.84 | 0.12 | 0.982 | Cl 85% |
| 42 | 2.94 to 3.14 | 0.71 | 0.13 | 0.981 | Cl 77% |
| 43 | 2.96 to 3.37 | 0.70 | 0.18 | 0.980 | Cl 74% |
| 44 | 3.00 to 3.41 | 0.80 | 0.19 | 0.979 | Cl 83% |
| 45 | 3.01 to 3.46 | 0.77 | 0.20 | 0.977 | Cl 79% |
| 46 | 3.04 to 3.50 | 0.74 | 0.19 | 0.977 | Cl 76% |
| 47 | 3.32 to 3.54 | 0.90 | 0.15 | 0.975 | Cl 87% |
| 48 | 3.34 to 3.56 | 0.89 | 0.17 | 0.975 | Cl 85% |
| 49 | 3.34 to 3.56 | 0.73 | 0.13 | 0.974 | Cl 80% |
| 50 | 3.35 to 3.60 | 0.80 | 0.16 | 0.974 | Cl 81% |
| 51 | 3.37 to 3.72 | 0.57 | 0.25 | 0.973 | Cl 78% |
| 52 | 3.38 to 3.79 | 0.64 | 0.29 | 0.972 | Cl 70% |
| 53 | 3.40 to 3.82 | 0.61 | 0.21 | 0.972 | Cl 71% |
| 54 | 3.41 to 3.88 | 0.56 | 0.20 | 0.971 | Cl 64% |
| 55 | 3.67 to 3.92 | 0.41 | 0.15 | 0.970 | Cl 62% |
| 56 | 3.82 to 4.00 | 0.33 | 0.14 | 0.968 | Cl 60% |
| 57 | 3.84 to 4.14 | 0.29 | 0.13 | 0.967 | In 53% |
| 58 | 3.89 to 4.16 | 0.24 | 0.12 | 0.966 | In 55% |
| 59 | 3.91 to 4.19 | 0.25 | 0.12 | 0.966 | In 55% |
| 60 | 3.94 to 4.20 | 0.27 | 0.12 | 0.965 | Cl 51% |
| 61 | 4.09 to 4.31 | 0.35 | 0.13 | 0.963 | Cl 70% |
| 62 | 4.14 to 4.35 | 0.34 | 0.11 | 0.962 | Cl 80% |
| 63 | 4.23 to 4.40 | 0.37 | 0.13 | 0.961 | Cl 84% |
| 64 | 4.25 to 4.44 | 0.38 | 0.16 | 0.960 | Cl 83% |
| 65 | 4.32 to 4.46 | 0.37 | 0.15 | 0.960 | Cl 86% |
| 66 | 4.40 to 4.49 | 0.40 | 0.11 | 0.959 | Cl 86% |
| 67 | 4.43 to 4.50 | 0.43 | 0.09 | 0.958 | Cl 86% |
| 68 | 4.52 to 4.57 | 0.28 | 0.02 | 0.957 | Cl 84% |
| 69 | 4.59 to 5.01 | 0.12 | 0.09 | 0.952 | Cl 87% |
| 70 | 5.05 to 5.44 | 0.53 | 0.31 | 0.944 | Cl 93% |
| 71 | 5.12 to 5.48 | 0.78 | 0.04 | 0.942 | Cl 98% |
| 72 | 5.14 to 5.51 | 0.56 | 0.27 | 0.941 | Cl 92% |
| 73 | 5.25 to 5.55 | 0.76 | 0.08 | 0.939 | Cl 98% |
| 74 | 5.28 to 5.63 | 0.69 | 0.20 | 0.938 | Cl 96% |
| 75 | 5.52 to 6.30 | 0.66 | 0.07 | 0.930 | Cl 98% |
| 76 | 5.57 to 6.35 | 0.67 | 0.07 | 0.929 | Cl 98% |
| 77 | 5.85 to 6.48 | 0.56 | 0.05 | 0.923 | Cl 97% |
| 78 | 5.88 to 6.50 | 0.57 | 0.05 | 0.922 | Cl 96% |
| 79 | 6.44 to 6.86 | 0.50 | 0.03 | 0.913 | Cl 96% |
| 80 | 6.46 to 6.88 | 0.52 | 0.03 | 0.912 | Cl 96% |
| 81 | 6.50 to 6.90 | 0.49 | 0.03 | 0.910 | Cl 96% |
| 82 | 6.51 to 6.92 | 0.51 | 0.03 | 0.909 | Cl 96% |
| 83 | 6.70 to 7.04 | 0.51 | 0.05 | 0.905 | Cl 96% |
| 84 | 6.71 to 7.07 | 0.53 | 0.03 | 0.904 | Cl 96% |
| 85 | 6.82 to 7.11 | 0.51 | 0.04 | 0.902 | Cl 90% |
| 86 | 6.85 to 7.14 | 0.54 | 0.02 | 0.901 | Cl 92% |
| 87 | 7.02 to 7.26 | 0.44 | 0.11 | 0.898 | Cl 81% |
| 88 | 7.15 to 7.29 | 0.58 | 0.04 | 0.896 | Cl 83% |
| 89 | 7.23 to 7.34 | 0.56 | 0.06 | 0.894 | Cl 80% |
| 90 | 7.26 to 7.41 | 0.56 | 0.04 | 0.893 | Cl 80% |
| 91 | 7.29 to 7.51 | 0.50 | 0.12 | 0.890 | Cl 78% |
| 92 | 7.33 to 7.63 | 0.33 | 0.12 | 0.887 | Cl 73% |
| 93 | 7.38 to 7.84 | 0.56 | 0.10 | 0.882 | Cl 77% |
| 94 | 7.54 to 7.86 | 0.61 | 0.08 | 0.880 | Cl 80% |
| 95 | 7.81 to 7.88 | 0.63 | 0.03 | 0.879 | Cl 80% |
| 96 | 7.82 to 7.93 | 0.63 | 0.03 | 0.878 | Cl 80% |
| 97 | 7.84 to 7.99 | 0.55 | 0.07 | 0.877 | Cl 77% |
| 98 | 7.88 to 8.04 | 0.50 | 0.06 | 0.875 | Cl 74% |
| 99 | 7.93 to 8.12 | 0.42 | 0.09 | 0.873 | Cl 82% |
| 100 | 8.06 to 8.21 | 0.38 | 0.04 | 0.870 | Cl 84% |
| 101 | 8.13 to 8.36 | 0.36 | 0.04 | 0.867 | Cl 84% |
| 102 | 8.18 to 8.37 | 0.35 | 0.04 | 0.866 | Cl 81% |
| 103 | 8.21 to 8.42 | 0.34 | 0.04 | 0.864 | Cl 85% |
| 104 | 8.24 to 8.43 | 0.32 | 0.04 | 0.863 | Cl 89% |
| 105 | 8.34 to 8.45 | 0.32 | 0.02 | 0.862 | Cl 92% |
| 106 | 8.41 to 8.49 | 0.32 | 0.03 | 0.861 | Cl 93% |
| 107 | 8.44 to 8.52 | 0.31 | 0.03 | 0.860 | Cl 92% |
| 108 | 8.47 to 8.55 | 0.32 | 0.02 | 0.859 | Cl 93% |
| 109 | 8.48 to 8.57 | 0.31 | 0.02 | 0.858 | Cl 94% |
| 110 | 8.51 to 8.59 | 0.32 | 0.02 | 0.858 | Cl 95% |
| 111 | 8.53 to 8.61 | 0.32 | 0.02 | 0.857 | Cl 95% |
| 112 | 8.55 to 8.71 | 0.34 | 0.04 | 0.856 | Cl 88% |
| 113 | 8.56 to 8.82 | 0.34 | 0.05 | 0.854 | Cl 81% |
| 114 | 8.58 to 8.86 | 0.33 | 0.03 | 0.852 | Cl 79% |
| 115 | 8.68 to 8.87 | 0.33 | 0.02 | 0.850 | Cl 77% |
| 116 | 8.73 to 8.89 | 0.33 | 0.02 | 0.849 | Cl 77% |
| 117 | 8.75 to 8.91 | 0.34 | 0.03 | 0.848 | Cl 77% |
| 118 | 8.79 to 8.94 | 0.35 | 0.03 | 0.847 | Cl 76% |
| 119 | 8.91 to 9.02 | 0.36 | 0.02 | 0.845 | Cl 76% |
| 120 | 8.93 to 9.04 | 0.37 | 0.02 | 0.844 | Cl 75% |
| 121 | 8.96 to 9.20 | 0.40 | 0.05 | 0.843 | Cl 72% |
| 122 | 8.99 to 9.40 | 0.43 | 0.06 | 0.841 | Cl 68% |
| 123 | 10.85 to 10.92 | −0.03 | 0.01 | 0.781 | Cl 77% |
| 124 | 10.92 to 11.19 | −0.05 | 0.01 | 0.776 | Cl 77% |
| 125 | 11.27 to 11.35 | 0.12 | 0.01 | 0.766 | Cl 79% |
| 126 | 11.34 to 11.44 | 0.12 | 0.02 | 0.765 | Cl 79% |

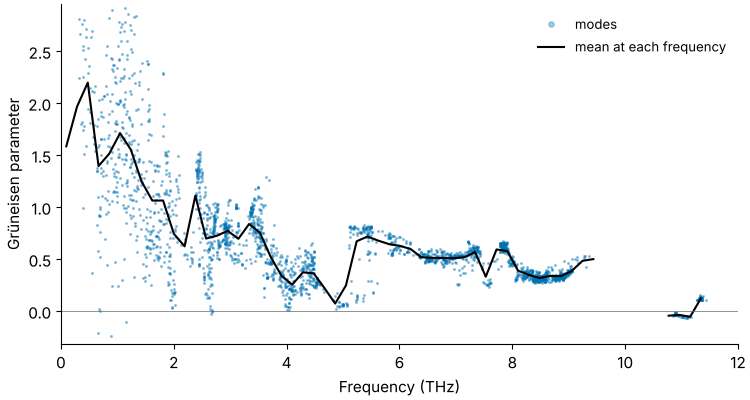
The volume Grüneisen parameters of 2,500 modes of S4 picked at random from the mesh, of which 12 lie outside the plot. A positive one softens as the crystal swells. Modes with a negative one hold 1.7% of the heat capacity at 300 K.

#### Expansion to first order

Warming at a fixed cell builds up a thermal pressure, positive in compression, whose slope with temperature is Σ c·γᵢ/V over the modes, where c is a mode's heat capacity. Letting the cell yield turns that into α = S·Σ c·γ/V. At 300 K, Cv = 2.8019 k per atom and V = 29.418 Å³ per atom, so Cv/V = 1.3150 MPa/K.

| Direction | γ, weighted by heat capacity | Thermal pressure's slope (MPa/K) | α (10⁻⁶/K) |
| --- | --- | --- | --- |
| xx | 0.721 | 0.948 | 17.89 |
| yy | 0.630 | 0.828 | 13.35 |
| zz | 0.742 | 0.976 | 51.43 |
| yz | −0.004 | −0.005 | 0.98 |
| xz | 0.084 | 0.110 | 13.69 |
| xy | 0.008 | 0.011 | 2.35 |

The first three add up to a volume coefficient of 82.7×10⁻⁶/K, and the shears are engineering strains. The tensor's principal values are 13.0, 16.9, 52.8×10⁻⁶/K. Zero-point motion alone swells the static cell by 0.66% in volume. The heat capacity at constant pressure adds T·V·α·C·α, which is 0.0510 k per atom at 300 K.

| T (K) | γ = αBV/Cv | α along a (10⁻⁶/K) | along b | along c | α volume | Volume over the static one (%) | Cp (J/(K mol of atoms)) |
| --- | --- | --- | --- | --- | --- | --- | --- |
| 30 | 1.401 | 5.60 | 0.37 | 25.47 | 34.05 | 0.711 | 4.775 |
| 40 | 1.229 | 7.27 | 1.76 | 31.01 | 42.64 | 0.750 | 6.824 |
| 50 | 1.112 | 8.65 | 3.16 | 34.89 | 49.22 | 0.796 | 8.707 |
| 75 | 0.937 | 11.39 | 6.14 | 40.65 | 60.58 | 0.934 | 12.737 |
| 100 | 0.844 | 13.39 | 8.34 | 43.70 | 67.77 | 1.095 | 15.849 |
| 125 | 0.790 | 14.79 | 9.88 | 45.52 | 72.51 | 1.271 | 18.128 |
| 150 | 0.758 | 15.75 | 10.95 | 46.70 | 75.70 | 1.456 | 19.765 |
| 200 | 0.723 | 16.91 | 12.24 | 48.05 | 79.48 | 1.845 | 21.824 |
| 250 | 0.706 | 17.53 | 12.94 | 48.75 | 81.50 | 2.248 | 22.993 |
| 300 | 0.696 | 17.89 | 13.34 | 49.16 | 82.67 | 2.659 | 23.720 |
| 350 | 0.690 | 18.12 | 13.60 | 49.42 | 83.41 | 3.074 | 24.211 |
| 400 | 0.686 | 18.27 | 13.77 | 49.59 | 83.90 | 3.493 | 24.565 |
| 450 | 0.683 | 18.38 | 13.90 | 49.71 | 84.25 | 3.913 | 24.837 |
| 500 | 0.681 | 18.45 | 13.98 | 49.79 | 84.50 | 4.335 | 25.055 |
| 600 | 0.679 | 18.55 | 14.10 | 49.91 | 84.83 | 5.182 | 25.395 |

Under 30 K the mesh is too coarse for the few modes that count. By 700 K the strain from warming has passed 1.7% in the mean or 3% in one direction, and a theory of first order gives no value.

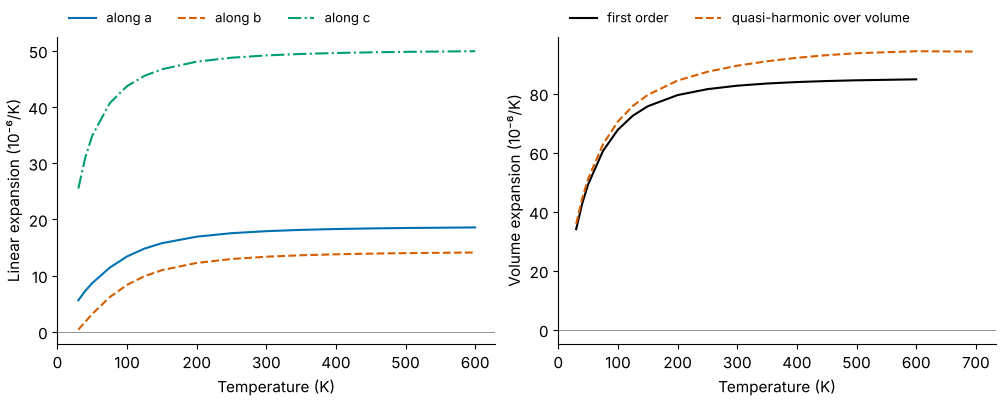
The coefficients of thermal expansion of S4, along the conventional cell's axes to first order (left) and of its volume (right). The first-order curves end before the strain from warming passes 1.7% in the mean or 3% in one direction. The quasi-harmonic curve ends where its least free energy leaves the volumes in the fit, or at 1,000 K.

#### The quasi-harmonic approximation over volume

At each of these volumes the cell's shape and the atoms were relaxed in the static potential, and the phonons were calculated again. Energies are in meV per atom, the static one being measured from the static minimum.

| Change (%) | Volume (Å³/atom) | Static energy | Static pressure (GPa) | Lowest mode (THz) | Mean (THz) | Phonons' free energy at 0 K | 300 K | 600 K | 900 K | In the fit |
| --- | --- | --- | --- | --- | --- | --- | --- | --- | --- | --- |
| −3.5 | 28.388 | 1.39 | 0.452 | 0.05 | 5.095 | 31.61 | −29.87 | −171.45 | −352.68 | yes |
| −2.0 | 28.830 | 0.43 | 0.243 | 0.04i | 5.055 | 31.36 | −30.77 | −173.19 | −355.27 | yes |
| −1.0 | 29.124 | 0.10 | 0.116 | 0.07i | 5.031 | 31.21 | −31.30 | −174.20 | −356.78 | yes |
| 0.0 | 29.418 | 0.00 | 0.000 | 0.04i | 5.009 | 31.07 | −31.86 | −175.29 | −358.41 | yes |
| 1.0 | 29.712 | 0.10 | −0.105 | 0.04i | 4.988 | 30.94 | −32.39 | −176.34 | −359.97 | yes |
| 2.0 | 30.006 | 0.38 | −0.198 | 0.02i | 4.969 | 30.82 | −32.90 | −177.33 | −361.46 | yes |
| 3.5 | 30.448 | 1.10 | −0.319 | 0.07i | 4.943 | 30.66 | −33.63 | −178.76 | −363.59 | yes |
| 5.0 | 30.889 | 2.12 | −0.419 | 0.08i | 4.921 | 30.52 | −34.32 | −180.11 | −365.59 | yes |
| 7.0 | 31.477 | 3.85 | −0.518 | 0.11i | 4.896 | 30.37 | −35.16 | −181.73 | −367.98 | yes |
| 9.5 | 32.213 | 6.42 | −0.593 | 0.17i | 4.874 | 30.24 | −36.16 | −183.65 | −370.83 | no |

Modes that are imaginary or under 0.1 THz are left out of the sums, and take their entropy with them. So the fit uses the longest run of volumes round the static one in which a real lowest mode keeps a third of its frequency, the share that is left out changes by under 0.05%, the cell relaxed, and the results lie on smooth curves.

The static energy is fitted by a third-order Birch–Murnaghan curve, which gives the calculated pressures within 0.01 GPa, and the phonons' free energy by a parabola, which misses it at 300 K by at most 0.019 meV per atom. Their sum F is least at the equilibrium volume. There B = V·∂²F/∂V², α = (∂s/∂V)/B with s the entropy, and Cp = Cv + T·V·B·α².

| T (K) | Volume (Å³/atom) | B (GPa) | α volume (10⁻⁶/K) | The same to first order | Cp (J/(K mol of atoms)) |
| --- | --- | --- | --- | --- | --- |
| 0 | 29.6094 | 10.8 | 0.0 | 0.0 | 0.000 |
| 50 | 29.6503 | 10.6 | 51.1 | 49.2 | 8.748 |
| 75 | 29.6928 | 10.5 | 62.8 | 60.6 | 12.779 |
| 100 | 29.7430 | 10.3 | 70.5 | 67.8 | 15.891 |
| 125 | 29.7970 | 10.2 | 75.8 | 72.5 | 18.166 |
| 150 | 29.8549 | 10.0 | 79.6 | 75.7 | 19.799 |
| 200 | 29.9785 | 9.7 | 84.4 | 79.5 | 21.849 |
| 250 | 30.1075 | 9.5 | 87.4 | 81.5 | 23.008 |
| 300 | 30.2411 | 9.2 | 89.4 | 82.7 | 23.724 |
| 350 | 30.3777 | 9.0 | 91.0 | 83.4 | 24.203 |
| 400 | 30.5167 | 8.7 | 92.1 | 83.9 | 24.545 |
| 450 | 30.6588 | 8.5 | 93.0 | 84.2 | 24.802 |
| 500 | 30.8017 | 8.3 | 93.7 | 84.5 | 25.003 |
| 600 | 31.0928 | 7.9 | 94.4 | 84.8 | 25.297 |
| 700 | 31.3878 | 7.5 | 94.2 | none | 25.502 |

By 800 K the least free energy has left the volumes in the fit, and no value is given.

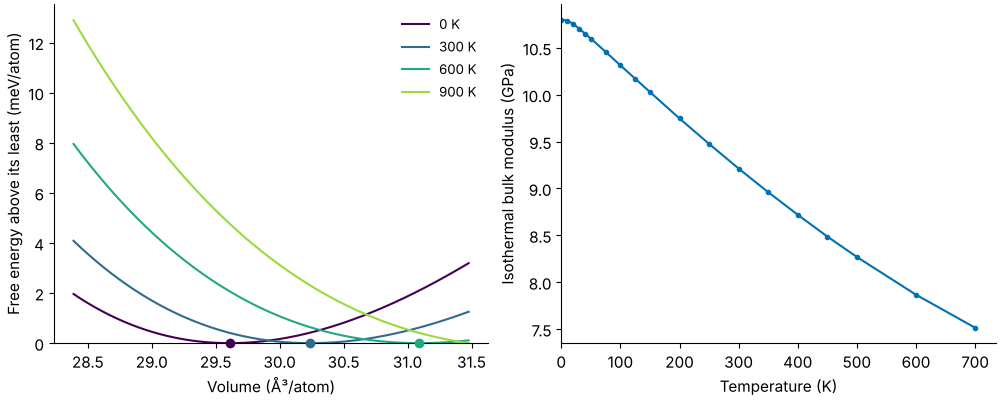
The fitted quasi-harmonic free energy of S4 against volume, each curve measured from its own lowest value, with a dot on each minimum that lies inside the range (left). The bulk modulus is the curvature at the minimum (right).

#### Error bars

The first-order calculation was repeated with a supercell of 588 atoms, a mesh of 10×6×4 and strains of ±1.0%. Its lowest mode is 0.40i THz. At 300 K the two runs give the following.

| Run | α along a (10⁻⁶/K) | along b | along c | α volume | γ = αBV/Cv | Static B (GPa) | Cp (J/(K mol of atoms)) | Entropy (J/(K mol of atoms)) |
| --- | --- | --- | --- | --- | --- | --- | --- | --- |
| Main | 17.89 | 13.34 | 49.16 | 82.67 | 0.70 | 11.07 | 23.72 | 36.92 |
| Repeated | 17.66 | 13.61 | 50.64 | 83.82 | 0.71 | 11.05 | 23.71 | 36.86 |

The fit over volume was repeated without an outer volume.

| Fit | B (GPa) | α volume (10⁻⁶/K) |
| --- | --- | --- |
| All volumes | 9.21 | 89.44 |
| Without the smallest | 9.21 | 89.53 |
| Without the largest | 9.27 | 89.93 |

| Value | Source | Arithmetic | Change |
| --- | --- | --- | --- |
| Volume expansion, first order (10⁻⁶/K) | supercell, mesh and strain | 83.82 − 82.67 | 1.15 |
| Volume expansion, first order (10⁻⁶/K) | the two theories | 89.44 − 82.67 | 6.77 |
| Volume expansion, quasi-harmonic over volume (10⁻⁶/K) | the two theories | 82.67 − 89.44 | −6.77 |
| Volume expansion, quasi-harmonic over volume (10⁻⁶/K) | the fit's range | 89.93 − 89.44 | 0.49 |
| Grüneisen parameter, αBV/Cv | supercell, mesh and strain | 0.71 − 0.70 | 0.01 |
| Grüneisen parameter, αBV/Cv | the two theories | 6.77 × 0.0084, which is BV/Cv in 10⁶ K | 0.06 |
| Cp (J/(K mol of atoms)) | supercell, mesh and strain | 23.71 − 23.72 | −0.01 |
| Cp (J/(K mol of atoms)) | the expansion's bar | 2 × 6.87/82.67 × 0.42, which is Cp − Cv | 0.07 |
| Vibrational entropy (J/(K mol of atoms)) | supercell, mesh and strain | 36.86 − 36.92 | −0.06 |
| Static bulk modulus (GPa) | supercell, mesh and strain | 11.05 − 11.07 | −0.02 |
| Bulk modulus, quasi-harmonic over volume (GPa) | the fit's range | 9.27 − 9.21 | 0.06 |

A value's bar is the root of the sum of the squares of its changes, and at least one in the last place that is printed.

### The polymorph's values

| At 300 K | Value | Error bar | The bar covers |
| --- | --- | --- | --- |
| Volume expansion, first order (10⁻⁶/K) | 82.7 | ±6.9 | supercell, mesh and strain; the two theories |
| Volume expansion, quasi-harmonic over volume (10⁻⁶/K) | 89.4 | ±6.8 | the two theories; the fit's range |
| Grüneisen parameter, αBV/Cv | 0.70 | ±0.06 | supercell, mesh and strain; the two theories |
| Cp (J/(K mol of atoms)) | 23.72 | ±0.07 | supercell, mesh and strain; the expansion's bar |
| Vibrational entropy (J/(K mol of atoms)) | 36.92 | ±0.06 | supercell, mesh and strain |
| Static bulk modulus (GPa) | 11.1 | ±0.1 | supercell, mesh and strain |
| Bulk modulus, quasi-harmonic over volume (GPa) | 9.2 | ±0.1 | the fit's range |
| Cp (J/(g K)) | 0.432 | ±0.001 | supercell, mesh and strain; the expansion's bar |
| Debye temperature of the hot limit, from the mean square frequency (K) | 358 | not calculated | nothing |

The linear expansion of S4 at 300 K, to first order and in 10⁻⁶/K, is:

| Run | Along a | Along b | Along c | Least principal value | Middle | Greatest |
| --- | --- | --- | --- | --- | --- | --- |
| Main | 17.9 | 13.3 | 49.2 | 13.0 | 16.9 | 52.8 |
| Repeated with other settings | 17.7 | 13.6 | 50.6 | 13.4 | 16.9 | 53.4 |

As a test, six supercells were drawn from the harmonic phonons' own distribution of displacements, with zero-point motion. This is the rms force that the harmonic constants miss in them, as a share of the whole, at the first of 100, 300 and 600 K where it passes 40%. The test's supercell is smaller than the phonons', and has harmonic constants of its own. A large share need not shift an element's mean frequency much.

| T (K) | All atoms of S4 | Cl | In | Te |
| --- | --- | --- | --- | --- |
| 300 | 41% | 41% | 31% | 58% |

No bar covers anharmonicity beyond the quasi-harmonic level or the functional's error. With the force constants interpolated between the supercell's own wave vectors, S4 has imaginary modes down to 0.14i THz, which are left out of any sum that meets them. At q = (0, 0, −1/2) in the conventional cell's reciprocal axes, interpolation gives 0.14i THz, and a supercell that holds that wave vector gives 0.23 THz. So that mode is an artefact of the interpolation. In S4 41% of the rms force at 300 K isn't harmonic, so its values at that temperature and above are rough. No separate long-range electric term is added to the phonons, so the splitting of longitudinal from transverse optical modes is missing at Γ and rough near it. Values above room temperature assume that the phase survives.

## Thermal conductivity of the lattice of polymorph S4

The phonons here are calculated in the learned interatomic potential that was used for the structure search.

Phonons carry heat in two ways. Each mode travels as a particle until it is scattered, which gives κ = Σ c·v·v·τ/V from its heat capacity c, group velocity v and lifetime τ. Where branches lie closer together than their widths, heat also passes between them like a wave. That second part, the coherence, comes from the terms of the Green–Kubo formula that join two different branches at one wave vector, each weighted by a Lorentzian of their difference in frequency with the sum of their widths. It is negligible in simple crystals, but its share grows with temperature, and it can dominate in large or soft cells. Both need the modes' widths, and so the cubic part of the energy.

### Polymorph S4

The structure (42 atoms in the primitive cell) is at rest in the potential, and its harmonic constants come from a supercell of 1428 atoms.

#### How anharmonic it is

Six supercells were drawn at each temperature from the harmonic phonons' own distribution of displacements, with zero-point motion and without modes under 0.3 THz. The measure is the rms of the force that the harmonic constants miss, over the rms of the whole force. The test's supercell is smaller than the phonons', and has harmonic constants of its own. Perturbation theory is taken here to be rough where that passes 0.4.

| T (K) | All atoms | Cl | In | Te |
| --- | --- | --- | --- | --- |
| 100 | 0.216 | 0.215 | 0.198 | 0.253 |
| 300 | 0.408 | 0.407 | 0.312 | 0.576 |
| 600 | 0.484 | 0.486 | 0.411 | 0.645 |

#### Third-order force constants

Each atom of the primitive cell was moved by ±0.03 Å along each axis, together with each atom within 6.76 Å of it, in a supercell of 168 atoms. That took 71,208 supercells. From the force F on a third atom, Φ = −[F(+,+) − F(+,−) − F(−,+) + F(−,−)]/(4h²), where h is the step. The constants were kept for the 47,172 ordered sets of three atoms, the first in the primitive cell, that all lie within that range of one another. They should not depend on the order of the three, and averaging over the orders changed them by 0.76%. They should also sum to zero over any one atom, since moving the whole crystal costs nothing. The cut-off breaks that rule slightly, and restoring it changed them by 0.70%.

#### Widths

A mode decays into two others, or merges with one, at a rate given by the golden rule, and its width is that rate over 2π. The sum runs over a mesh of 120 wave vectors, of which 61 are distinct, with tetrahedra for the conservation of energy. Natural isotopes add a width that doesn't depend on temperature. Widths here are full widths in THz, and a lifetime is τ = 1/(2π × width). These are the optical modes at Γ. The rule fails for a mode that is wider than its frequency, and overstates the isotopes' width in a flat branch. No separate long-range electric term is added to the phonons, so the splitting of longitudinal from transverse optical modes is missing at Γ and rough near it.

| Mode | THz | Width at 100 K | 300 K | 600 K | From isotopes | Lifetime at 300 K (ps) |
| --- | --- | --- | --- | --- | --- | --- |
| 4 | 0.47 | 0.0592 | 0.1873 | 0.3771 | 0.0000 | 0.850 |
| 5 | 0.51 | 0.0092 | 0.0285 | 0.0574 | 0.0000 | 5.57 |
| 6 | 0.54 | 0.0079 | 0.0246 | 0.0495 | 0.0000 | 6.46 |
| 7 | 0.55 | 0.0167 | 0.0523 | 0.1050 | 0.0000 | 3.04 |
| 8 | 0.59 | 0.0550 | 0.1759 | 0.3545 | 0.0001 | 0.905 |
| 9 | 0.84 | 0.1253 | 0.3949 | 0.7945 | 0.0001 | 0.403 |
| 10 | 0.95 | 0.0154 | 0.0482 | 0.0970 | 0.0001 | 3.29 |
| 11 | 0.98 | 0.0137 | 0.0437 | 0.0881 | 0.0001 | 3.64 |
| 12 | 1.04 | 0.0168 | 0.0524 | 0.1054 | 0.0003 | 3.02 |
| 13 | 1.15 | 0.0306 | 0.0947 | 0.1901 | 0.0001 | 1.68 |
| 14 | 1.22 | 0.0231 | 0.0726 | 0.1461 | 0.0003 | 2.18 |
| 15 | 1.36 | 0.0503 | 0.1572 | 0.3160 | 0.0002 | 1.01 |
| 16 | 1.38 | 0.0300 | 0.0945 | 0.1902 | 0.0001 | 1.68 |
| 17 | 1.52 | 0.0452 | 0.1418 | 0.2852 | 0.0002 | 1.12 |
| 18 | 1.54 | 0.0160 | 0.0562 | 0.1147 | 0.0002 | 2.82 |
| 19 | 1.55 | 0.0444 | 0.1406 | 0.2833 | 0.0004 | 1.13 |
| 20 | 1.81 | 0.1992 | 0.6028 | 1.2068 | 0.0076 | 0.261 |
| 21 | 1.95 | 0.1039 | 0.3188 | 0.6394 | 0.0008 | 0.498 |
| 22 | 2.01 | 0.0209 | 0.0813 | 0.1680 | 0.0002 | 1.95 |
| 23 | 2.04 | 0.0509 | 0.1695 | 0.3438 | 0.0006 | 0.936 |
| 24 | 2.09 | 0.1290 | 0.4040 | 0.8122 | 0.0004 | 0.394 |
| 25 | 2.42 | 0.0168 | 0.0606 | 0.1241 | 0.0034 | 2.49 |
| 26 | 2.44 | 0.1427 | 0.4351 | 0.8717 | 0.0028 | 0.363 |
| 27 | 2.50 | 0.0223 | 0.0784 | 0.1599 | 0.0023 | 1.97 |
| 28 | 2.56 | 0.0197 | 0.0695 | 0.1418 | 0.0010 | 2.26 |
| 29 | 2.57 | 0.0257 | 0.0862 | 0.1747 | 0.0015 | 1.82 |
| 30 | 2.58 | 0.0525 | 0.1645 | 0.3308 | 0.0012 | 0.961 |
| 31 | 2.59 | 0.0220 | 0.0770 | 0.1570 | 0.0005 | 2.05 |
| 32 | 2.60 | 0.0205 | 0.0724 | 0.1476 | 0.0025 | 2.13 |
| 33 | 2.62 | 0.0331 | 0.1094 | 0.2215 | 0.0024 | 1.42 |
| 34 | 2.64 | 0.0799 | 0.2443 | 0.4900 | 0.0075 | 0.632 |
| 35 | 2.77 | 0.0208 | 0.0697 | 0.1412 | 0.0019 | 2.22 |
| 36 | 2.78 | 0.0208 | 0.0692 | 0.1400 | 0.0006 | 2.28 |
| 37 | 2.82 | 0.1263 | 0.4029 | 0.8125 | 0.0049 | 0.390 |
| 38 | 2.93 | 0.0185 | 0.0805 | 0.1683 | 0.0091 | 1.78 |
| 39 | 2.95 | 0.0216 | 0.0842 | 0.1741 | 0.0049 | 1.79 |
| 40 | 2.97 | 0.0150 | 0.0536 | 0.1097 | 0.0026 | 2.83 |
| 41 | 2.99 | 0.0150 | 0.0500 | 0.1014 | 0.0014 | 3.10 |
| 42 | 3.00 | 0.0321 | 0.1009 | 0.2030 | 0.0017 | 1.55 |
| 43 | 3.01 | 0.0126 | 0.0410 | 0.0828 | 0.0018 | 3.72 |
| 44 | 3.11 | 0.1784 | 0.5543 | 1.1137 | 0.0168 | 0.279 |
| 45 | 3.31 | 0.0174 | 0.0606 | 0.1234 | 0.0015 | 2.56 |
| 46 | 3.32 | 0.0127 | 0.0447 | 0.0913 | 0.0012 | 3.46 |
| 47 | 3.34 | 0.0131 | 0.0456 | 0.0928 | 0.0031 | 3.27 |
| 48 | 3.37 | 0.0175 | 0.0625 | 0.1276 | 0.0071 | 2.29 |
| 49 | 3.54 | 0.0216 | 0.0870 | 0.1803 | 0.0058 | 1.71 |
| 50 | 3.55 | 0.0247 | 0.0998 | 0.2070 | 0.0056 | 1.51 |
| 51 | 3.57 | 0.0248 | 0.0938 | 0.1930 | 0.0045 | 1.62 |
| 52 | 3.59 | 0.0271 | 0.1022 | 0.2104 | 0.0031 | 1.51 |
| 53 | 3.67 | 0.0287 | 0.0930 | 0.1879 | 0.0026 | 1.66 |
| 54 | 3.70 | 0.0256 | 0.0870 | 0.1768 | 0.0032 | 1.76 |
| 55 | 3.75 | 0.1392 | 0.4292 | 0.8613 | 0.0062 | 0.366 |
| 56 | 3.88 | 0.1037 | 0.3133 | 0.6280 | 0.0046 | 0.501 |
| 57 | 4.02 | 0.0188 | 0.0630 | 0.1278 | 0.0005 | 2.50 |
| 58 | 4.02 | 0.0173 | 0.0580 | 0.1175 | 0.0006 | 2.72 |
| 59 | 4.02 | 0.0182 | 0.0620 | 0.1260 | 0.0006 | 2.54 |
| 60 | 4.03 | 0.0191 | 0.0662 | 0.1348 | 0.0007 | 2.38 |
| 61 | 4.17 | 0.0242 | 0.0848 | 0.1725 | 0.0008 | 1.86 |
| 62 | 4.20 | 0.0273 | 0.0925 | 0.1876 | 0.0010 | 1.70 |
| 63 | 4.24 | 0.0480 | 0.1464 | 0.2937 | 0.0121 | 1.00 |
| 64 | 4.35 | 0.0545 | 0.1794 | 0.3630 | 0.0046 | 0.865 |
| 65 | 4.39 | 0.1714 | 0.5094 | 1.0187 | 0.0441 | 0.288 |
| 66 | 4.41 | 0.1428 | 0.4367 | 0.8762 | 0.0181 | 0.350 |
| 67 | 4.45 | 0.1412 | 0.4344 | 0.8723 | 0.0181 | 0.352 |
| 68 | 4.53 | 0.1294 | 0.3920 | 0.7859 | 0.0984 | 0.325 |
| 69 | 4.58 | 0.0668 | 0.1898 | 0.3777 | 0.0043 | 0.820 |
| 70 | 5.44 | 0.0771 | 0.2708 | 0.5530 | 0.0161 | 0.555 |
| 71 | 5.45 | 0.0800 | 0.2769 | 0.5645 | 0.0175 | 0.541 |
| 72 | 5.46 | 0.1224 | 0.3850 | 0.7760 | 0.0170 | 0.396 |
| 73 | 5.50 | 0.0808 | 0.2860 | 0.5843 | 0.0279 | 0.507 |
| 74 | 5.51 | 0.0965 | 0.3259 | 0.6624 | 0.0155 | 0.466 |
| 75 | 5.55 | 0.0782 | 0.2663 | 0.5417 | 0.0020 | 0.593 |
| 76 | 5.61 | 0.1047 | 0.3329 | 0.6720 | 0.0019 | 0.475 |
| 77 | 5.79 | 0.0750 | 0.2570 | 0.5222 | 0.0029 | 0.613 |
| 78 | 5.82 | 0.0725 | 0.2477 | 0.5035 | 0.0036 | 0.633 |
| 79 | 6.51 | 0.0772 | 0.2556 | 0.5175 | 0.0111 | 0.597 |
| 80 | 6.54 | 0.0742 | 0.2430 | 0.4915 | 0.0109 | 0.627 |
| 81 | 6.59 | 0.0714 | 0.2351 | 0.4758 | 0.0090 | 0.652 |
| 82 | 6.62 | 0.0684 | 0.2227 | 0.4502 | 0.0085 | 0.688 |
| 83 | 6.83 | 0.1195 | 0.3682 | 0.7408 | 0.0055 | 0.426 |
| 84 | 6.92 | 0.1163 | 0.3467 | 0.6943 | 0.0068 | 0.450 |
| 85 | 6.95 | 0.1072 | 0.3077 | 0.6136 | 0.0096 | 0.502 |
| 86 | 6.99 | 0.0923 | 0.2647 | 0.5278 | 0.0144 | 0.570 |
| 87 | 7.15 | 0.2274 | 0.6750 | 1.3504 | 0.0093 | 0.233 |
| 88 | 7.18 | 0.0500 | 0.1531 | 0.3074 | 0.0059 | 1.00 |
| 89 | 7.24 | 0.0430 | 0.1320 | 0.2651 | 0.0068 | 1.15 |
| 90 | 7.25 | 0.0464 | 0.1445 | 0.2906 | 0.0106 | 1.03 |
| 91 | 7.30 | 0.0582 | 0.1814 | 0.3648 | 0.0153 | 0.809 |
| 92 | 7.31 | 0.0648 | 0.2055 | 0.4141 | 0.0192 | 0.708 |
| 93 | 7.33 | 0.0586 | 0.1847 | 0.3719 | 0.0112 | 0.812 |
| 94 | 7.51 | 0.4325 | 1.2892 | 2.5791 | 0.0262 | 0.121 |
| 95 | 7.83 | 0.0974 | 0.2746 | 0.5461 | 0.0499 | 0.490 |
| 96 | 7.85 | 0.1044 | 0.2923 | 0.5809 | 0.0275 | 0.498 |
| 97 | 7.88 | 0.1479 | 0.4003 | 0.7920 | 0.0273 | 0.372 |
| 98 | 7.90 | 0.1319 | 0.3543 | 0.7004 | 0.0075 | 0.440 |
| 99 | 8.03 | 0.1058 | 0.2823 | 0.5575 | 0.0060 | 0.552 |
| 100 | 8.05 | 0.1536 | 0.4220 | 0.8360 | 0.0197 | 0.360 |
| 101 | 8.14 | 0.1709 | 0.4668 | 0.9241 | 0.0358 | 0.317 |
| 102 | 8.17 | 0.1018 | 0.2688 | 0.5303 | 0.0060 | 0.579 |
| 103 | 8.21 | 0.2983 | 0.8462 | 1.6826 | 0.0563 | 0.176 |
| 104 | 8.22 | 0.1488 | 0.4058 | 0.8033 | 0.0178 | 0.376 |
| 105 | 8.35 | 0.1375 | 0.3511 | 0.6895 | 0.0236 | 0.425 |
| 106 | 8.41 | 0.1128 | 0.2865 | 0.5623 | 0.0595 | 0.460 |
| 107 | 8.48 | 0.0760 | 0.1906 | 0.3736 | 0.0868 | 0.574 |
| 108 | 8.51 | 0.0840 | 0.2119 | 0.4156 | 0.0693 | 0.566 |
| 109 | 8.54 | 0.0612 | 0.1545 | 0.3029 | 0.0527 | 0.768 |
| 110 | 8.55 | 0.0532 | 0.1349 | 0.2647 | 0.0998 | 0.678 |
| 111 | 8.58 | 0.0561 | 0.1427 | 0.2801 | 0.0761 | 0.727 |
| 112 | 8.60 | 0.0571 | 0.1442 | 0.2828 | 0.0794 | 0.712 |
| 113 | 8.79 | 0.0917 | 0.2372 | 0.4666 | 0.0269 | 0.603 |
| 114 | 8.82 | 0.1298 | 0.3193 | 0.6241 | 0.0419 | 0.441 |
| 115 | 8.86 | 0.1306 | 0.3230 | 0.6317 | 0.0344 | 0.445 |
| 116 | 8.87 | 0.1269 | 0.3113 | 0.6084 | 0.0417 | 0.451 |
| 117 | 8.89 | 0.1279 | 0.3142 | 0.6141 | 0.0837 | 0.400 |
| 118 | 8.91 | 0.1243 | 0.3042 | 0.5942 | 0.0439 | 0.457 |
| 119 | 8.92 | 0.1188 | 0.2933 | 0.5736 | 0.0315 | 0.490 |
| 120 | 8.97 | 0.1168 | 0.2901 | 0.5677 | 0.0635 | 0.450 |
| 121 | 8.97 | 0.1356 | 0.3347 | 0.6545 | 0.0618 | 0.401 |
| 122 | 9.36 | 0.0737 | 0.1805 | 0.3525 | 0.0002 | 0.881 |
| 123 | 10.85 | 0.0587 | 0.1822 | 0.3661 | 0.0000 | 0.874 |
| 124 | 11.14 | 0.0461 | 0.1294 | 0.2569 | 0.0767 | 0.772 |
| 125 | 11.26 | 0.0200 | 0.0507 | 0.0995 | the rule fails | none |
| 126 | 11.37 | 0.0468 | 0.1241 | 0.2444 | 0.4529 | 0.276 |

Over the whole mesh at 300 K, with the branches numbered by frequency and the means weighted by heat capacity:

| Branch | Mean THz | Heat capacity (kJ/(m³ K)) | Mean speed (km/s) | Mean width (THz) | Particle conductivity (mW/(m K)) |
| --- | --- | --- | --- | --- | --- |
| 1 | 0.43 | 10.9 | 0.575 | 0.0740 | 9.9 |
| 2 | 0.57 | 11.1 | 0.725 | 0.1095 | 15.0 |
| 3 | 0.71 | 11.1 | 0.910 | 0.0874 | 9.1 |
| 4 | 0.79 | 11.2 | 0.849 | 0.1509 | 7.0 |
| 5 | 0.86 | 11.2 | 0.820 | 0.1444 | 6.1 |
| 6 | 0.91 | 11.2 | 0.884 | 0.1004 | 10.2 |
| 7 | 0.97 | 11.2 | 0.968 | 0.0891 | 13.8 |
| 8 | 1.04 | 11.1 | 0.748 | 0.1646 | 7.8 |
| 9 | 1.10 | 11.1 | 0.662 | 0.1763 | 3.8 |
| 10 | 1.15 | 11.1 | 0.648 | 0.1650 | 4.3 |
| 11 | 1.19 | 11.1 | 0.673 | 0.1633 | 3.5 |
| 12 | 1.24 | 11.1 | 0.705 | 0.1299 | 5.5 |
| 13 | 1.30 | 11.1 | 0.741 | 0.0925 | 6.6 |
| 14 | 1.37 | 11.1 | 0.716 | 0.1180 | 9.5 |
| 15 | 1.46 | 11.1 | 0.871 | 0.1279 | 19.1 |
| 16 | 1.52 | 11.1 | 0.817 | 0.1321 | 10.2 |
| 17 | 1.59 | 11.1 | 0.340 | 0.2054 | 1.1 |
| 18 | 1.66 | 11.1 | 0.642 | 0.1903 | 3.6 |
| 19 | 1.71 | 11.1 | 0.530 | 0.1910 | 1.8 |
| 20 | 1.79 | 11.1 | 0.413 | 0.3258 | 2.6 |
| 21 | 1.87 | 11.1 | 0.394 | 0.4250 | 3.5 |
| 22 | 1.92 | 11.1 | 0.562 | 0.3195 | 5.6 |
| 23 | 2.02 | 11.1 | 0.850 | 0.1252 | 17.0 |
| 24 | 2.06 | 11.1 | 0.799 | 0.2708 | 15.8 |
| 25 | 2.21 | 11.1 | 0.983 | 0.0910 | 19.2 |
| 26 | 2.25 | 11.1 | 0.985 | 0.1420 | 19.0 |
| 27 | 2.41 | 11.0 | 0.248 | 0.0801 | 1.6 |
| 28 | 2.44 | 11.0 | 0.270 | 0.1244 | 1.4 |
| 29 | 2.47 | 11.0 | 0.242 | 0.1167 | 0.8 |
| 30 | 2.49 | 11.0 | 0.319 | 0.0873 | 1.3 |
| 31 | 2.54 | 11.0 | 0.387 | 0.2726 | 1.3 |
| 32 | 2.61 | 11.0 | 0.306 | 0.2055 | 1.3 |
| 33 | 2.64 | 11.0 | 0.244 | 0.2082 | 0.3 |
| 34 | 2.67 | 11.0 | 0.189 | 0.1836 | 0.2 |
| 35 | 2.71 | 11.0 | 0.296 | 0.1150 | 0.7 |
| 36 | 2.73 | 11.0 | 0.302 | 0.1174 | 0.7 |
| 37 | 2.81 | 11.0 | 0.175 | 0.3083 | 0.1 |
| 38 | 2.90 | 11.0 | 0.114 | 0.0922 | 0.1 |
| 39 | 2.92 | 11.0 | 0.125 | 0.0865 | 0.2 |
| 40 | 2.93 | 11.0 | 0.144 | 0.0873 | 0.2 |
| 41 | 2.94 | 11.0 | 0.161 | 0.0896 | 0.3 |
| 42 | 3.02 | 11.0 | 0.399 | 0.2420 | 3.1 |
| 43 | 3.07 | 11.0 | 0.733 | 0.0899 | 6.3 |
| 44 | 3.14 | 10.9 | 0.604 | 0.4117 | 4.8 |
| 45 | 3.30 | 10.9 | 0.684 | 0.0777 | 6.5 |
| 46 | 3.32 | 10.9 | 0.684 | 0.0851 | 6.5 |
| 47 | 3.43 | 10.9 | 0.460 | 0.0738 | 2.0 |
| 48 | 3.45 | 10.9 | 0.503 | 0.0757 | 2.3 |
| 49 | 3.49 | 10.9 | 0.547 | 0.0841 | 2.9 |
| 50 | 3.51 | 10.9 | 0.537 | 0.0816 | 2.7 |
| 51 | 3.59 | 10.9 | 0.492 | 0.1947 | 1.8 |
| 52 | 3.63 | 10.9 | 0.878 | 0.1002 | 5.9 |
| 53 | 3.68 | 10.9 | 0.778 | 0.1710 | 5.1 |
| 54 | 3.73 | 10.8 | 0.846 | 0.1044 | 5.4 |
| 55 | 3.81 | 10.8 | 0.519 | 0.2057 | 2.5 |
| 56 | 3.91 | 10.8 | 0.586 | 0.2151 | 2.9 |
| 57 | 3.97 | 10.8 | 0.729 | 0.0949 | 3.9 |
| 58 | 4.02 | 10.8 | 0.544 | 0.1188 | 2.4 |
| 59 | 4.05 | 10.8 | 0.523 | 0.0927 | 2.1 |
| 60 | 4.08 | 10.8 | 0.406 | 0.1897 | 1.2 |
| 61 | 4.21 | 10.8 | 0.447 | 0.1808 | 1.3 |
| 62 | 4.26 | 10.8 | 0.346 | 0.2382 | 0.6 |
| 63 | 4.31 | 10.7 | 0.235 | 0.2139 | 0.2 |
| 64 | 4.37 | 10.7 | 0.228 | 0.2895 | 0.2 |
| 65 | 4.41 | 10.7 | 0.164 | 0.3129 | 0.1 |
| 66 | 4.44 | 10.7 | 0.144 | 0.2940 | 0.1 |
| 67 | 4.48 | 10.7 | 0.091 | 0.2881 | 0.0 |
| 68 | 4.54 | 10.7 | 0.061 | 0.2527 | 0.0 |
| 69 | 4.82 | 10.6 | 0.557 | 0.6706 | 0.5 |
| 70 | 5.23 | 10.5 | 0.519 | 0.4325 | 0.7 |
| 71 | 5.30 | 10.5 | 0.714 | 0.2980 | 1.3 |
| 72 | 5.36 | 10.5 | 0.633 | 0.3457 | 0.9 |
| 73 | 5.45 | 10.5 | 0.485 | 0.3085 | 0.6 |
| 74 | 5.49 | 10.5 | 0.574 | 0.3316 | 0.8 |
| 75 | 5.85 | 10.4 | 1.195 | 0.2997 | 2.9 |
| 76 | 5.90 | 10.4 | 1.260 | 0.3165 | 3.2 |
| 77 | 6.16 | 10.3 | 1.349 | 0.3124 | 4.1 |
| 78 | 6.20 | 10.3 | 1.347 | 0.3033 | 4.3 |
| 79 | 6.56 | 10.2 | 0.728 | 0.2953 | 1.3 |
| 80 | 6.59 | 10.2 | 0.776 | 0.3027 | 1.3 |
| 81 | 6.66 | 10.2 | 0.730 | 0.3056 | 1.0 |
| 82 | 6.70 | 10.2 | 0.735 | 0.3116 | 1.1 |
| 83 | 6.87 | 10.1 | 0.486 | 0.2805 | 0.5 |
| 84 | 6.90 | 10.1 | 0.570 | 0.2910 | 0.7 |
| 85 | 7.00 | 10.1 | 0.543 | 0.3092 | 0.6 |
| 86 | 7.03 | 10.1 | 0.583 | 0.2769 | 0.8 |
| 87 | 7.15 | 10.0 | 0.369 | 0.5183 | 0.2 |
| 88 | 7.23 | 10.0 | 0.310 | 0.2553 | 0.2 |
| 89 | 7.29 | 10.0 | 0.269 | 0.3382 | 0.2 |
| 90 | 7.33 | 10.0 | 0.304 | 0.2964 | 0.2 |
| 91 | 7.42 | 10.0 | 0.334 | 0.4671 | 0.3 |
| 92 | 7.53 | 9.9 | 0.429 | 0.8246 | 0.3 |
| 93 | 7.73 | 9.9 | 0.571 | 0.3600 | 1.0 |
| 94 | 7.80 | 9.8 | 0.207 | 0.3610 | 0.2 |
| 95 | 7.83 | 9.8 | 0.142 | 0.3223 | 0.1 |
| 96 | 7.85 | 9.8 | 0.155 | 0.3300 | 0.1 |
| 97 | 7.90 | 9.8 | 0.305 | 0.3095 | 0.2 |
| 98 | 7.97 | 9.8 | 0.442 | 0.3007 | 0.6 |
| 99 | 8.04 | 9.8 | 0.377 | 0.4637 | 0.3 |
| 100 | 8.14 | 9.7 | 0.398 | 0.6343 | 0.3 |
| 101 | 8.24 | 9.7 | 0.425 | 0.6759 | 0.3 |
| 102 | 8.29 | 9.7 | 0.433 | 0.4282 | 0.3 |
| 103 | 8.34 | 9.7 | 0.393 | 0.3957 | 0.3 |
| 104 | 8.38 | 9.6 | 0.381 | 0.3049 | 0.4 |
| 105 | 8.41 | 9.6 | 0.270 | 0.3168 | 0.2 |
| 106 | 8.44 | 9.6 | 0.250 | 0.2972 | 0.2 |
| 107 | 8.48 | 9.6 | 0.169 | 0.2819 | 0.1 |
| 108 | 8.50 | 9.6 | 0.189 | 0.2598 | 0.1 |
| 109 | 8.53 | 9.6 | 0.150 | 0.2602 | 0.1 |
| 110 | 8.55 | 9.6 | 0.133 | 0.2545 | 0.1 |
| 111 | 8.57 | 9.6 | 0.141 | 0.2722 | 0.1 |
| 112 | 8.60 | 9.6 | 0.287 | 0.2982 | 0.3 |
| 113 | 8.67 | 9.5 | 0.459 | 0.3515 | 0.4 |
| 114 | 8.72 | 9.5 | 0.329 | 0.3979 | 0.2 |
| 115 | 8.79 | 9.5 | 0.316 | 0.4117 | 0.2 |
| 116 | 8.82 | 9.5 | 0.237 | 0.4070 | 0.1 |
| 117 | 8.86 | 9.5 | 0.277 | 0.4124 | 0.1 |
| 118 | 8.89 | 9.5 | 0.345 | 0.4460 | 0.2 |
| 119 | 8.95 | 9.4 | 0.273 | 0.3934 | 0.2 |
| 120 | 8.99 | 9.4 | 0.208 | 0.3881 | 0.1 |
| 121 | 9.02 | 9.4 | 0.441 | 0.3762 | 0.8 |
| 122 | 9.11 | 9.4 | 0.631 | 0.3440 | 1.0 |
| 123 | 10.88 | 8.7 | 0.111 | 0.5496 | 0.0 |
| 124 | 11.03 | 8.7 | 0.353 | 0.2220 | 0.3 |
| 125 | 11.32 | 8.6 | 0.122 | the rule fails | 0.0 |
| 126 | 11.37 | 8.5 | 0.134 | 0.7384 | 0.0 |

The heat capacity comes to 1.31 MJ/(m³ K), and the last column to 0.351 W/(m K). The mean mode moves at 0.49 km/s and has a width of 0.26 THz, against a mean spacing between branches of 11.44/126 = 0.091 THz. Weighted by the particle conductivity, the median speed is 1.38 km/s, the median lifetime 2.8 ps and the median mean free path 3.9 nm.

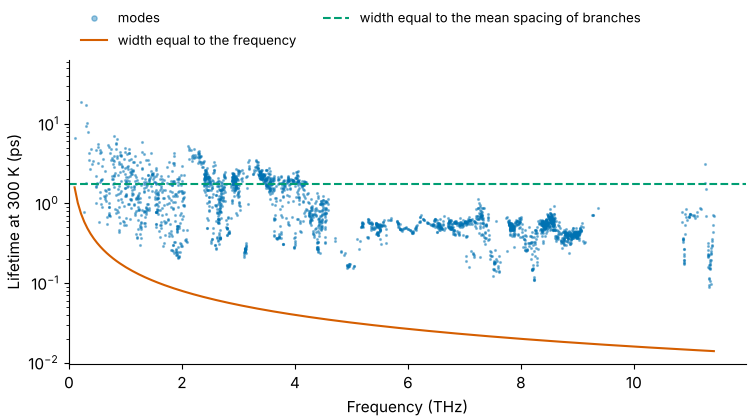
The lifetimes at 300 K of 2,500 modes of S4, picked at random from the mesh's distinct wave vectors. Modes below the dashed line overlap their neighbours, as do some above it where branches crowd. Below the solid line a mode would hardly oscillate, and none of those drawn lies there. The short lifetimes in flat branches from 11.3 THz up are probably artefacts of the rule for isotopes, which fails there.

#### The conductivity

Conductivities are in W/(m K). x, y and z are the Cartesian axes in which the conventional cell's unit vectors are a = (1.000, 0.000, 0.000), b = (0.001, −1.000, 0.000), c = (0.127, 0.000, −0.992).

| T (K) | xx | yy | zz | yz | xz | xy | Mean as particles | Mean between branches | Mean in total | Width ÷ frequency, capped at 100%, mean by heat capacity |
| --- | --- | --- | --- | --- | --- | --- | --- | --- | --- | --- |
| 50 | 2.791 | 2.339 | 0.299 | 0.004 | 0.045 | −0.015 | 1.713 | 0.097 | 1.809 | 1.3% |
| 100 | 1.778 | 1.536 | 0.201 | 0.002 | 0.024 | −0.011 | 1.001 | 0.171 | 1.172 | 2.3% |
| 150 | 1.329 | 1.157 | 0.183 | 0.001 | 0.018 | −0.006 | 0.687 | 0.203 | 0.890 | 3.3% |
| 200 | 1.089 | 0.953 | 0.177 | 0.000 | 0.015 | −0.004 | 0.521 | 0.219 | 0.740 | 4.3% |
| 300 | 0.841 | 0.741 | 0.176 | 0.000 | 0.013 | −0.003 | 0.351 | 0.235 | 0.586 | 6.4% |
| 400 | 0.716 | 0.632 | 0.179 | 0.000 | 0.013 | −0.002 | 0.264 | 0.245 | 0.509 | 8.4% |
| 500 | 0.641 | 0.567 | 0.185 | 0.000 | 0.013 | −0.002 | 0.212 | 0.252 | 0.464 | 10.5% |
| 600 | 0.592 | 0.524 | 0.191 | 0.000 | 0.013 | −0.001 | 0.177 | 0.259 | 0.436 | 12.5% |
| 750 | 0.544 | 0.483 | 0.202 | 0.000 | 0.014 | −0.001 | 0.142 | 0.268 | 0.410 | 15.6% |
| 900 | 0.514 | 0.456 | 0.213 | 0.000 | 0.015 | −0.001 | 0.118 | 0.276 | 0.394 | 18.5% |

At 300 K the principal values are 0.176, 0.741 and 0.842, and the terms between branches give 40% of the mean. From 300 to 600 K the mean goes as T to the power −0.43, where particles with a classical heat capacity would give −1. The value at 50 K hangs on few modes, and is the least sure.

With the heat capacity C, the mean conductivity gives the diffusivity κ/C, which sets how fast a change of temperature spreads, and the effusivity √(κC), which sets how much heat a surface takes up.

| T (K) | κ (W/(m K)) | C (MJ/(m³ K)) | Diffusivity (mm²/s) | Effusivity (W √s/(m² K)) |
| --- | --- | --- | --- | --- |
| 100 | 1.17 | 0.889 | 1.32 | 1020 |
| 300 | 0.586 | 1.31 | 0.446 | 880 |
| 600 | 0.436 | 1.38 | 0.315 | 780 |

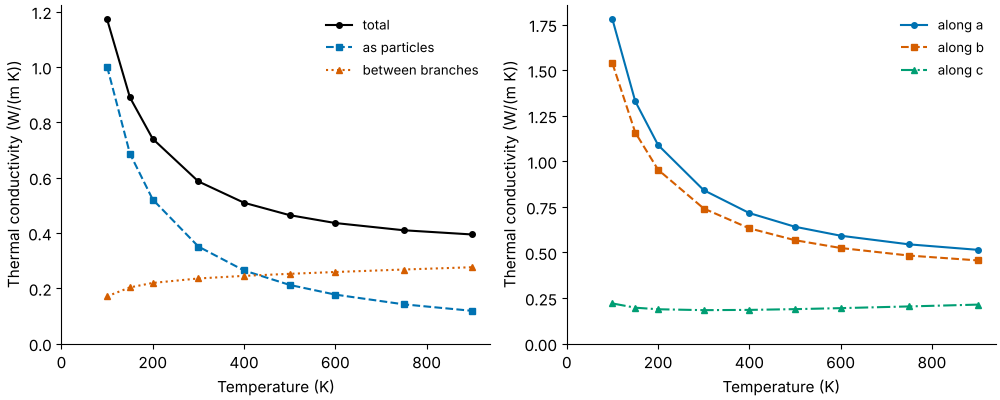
The lattice's thermal conductivity of S4, from the first run (on a mesh, with Lorentzian lines), as the mean over directions with its two parts (left), and in total along the conventional cell's axes (right).

#### Which phonons carry it

| Frequency (THz) | Particle conductivity at 300 K (mW/(m K)) |
| --- | --- |
| 0.00 to 0.57 | 29.7 |
| 0.57 to 1.14 | 56.4 |
| 1.14 to 1.72 | 58.1 |
| 1.72 to 2.29 | 61.0 |
| 2.29 to 2.86 | 35.0 |
| 2.86 to 3.43 | 31.1 |
| 3.43 to 4.00 | 34.8 |
| 4.00 to 4.57 | 7.8 |
| 4.57 to 5.15 | 0.7 |
| 5.15 to 5.72 | 5.2 |
| 5.72 to 6.29 | 11.3 |
| 6.29 to 6.86 | 7.5 |
| 6.86 to 7.43 | 3.2 |
| 7.43 to 8.00 | 2.3 |
| 8.00 to 8.58 | 2.7 |
| 8.58 to 9.15 | 2.7 |
| 9.15 to 9.72 | 0.8 |
| 9.72 to 10.29 | 0.0 |
| 10.29 to 10.86 | 0.0 |
| 10.86 to 11.43 | 0.4 |

| Mean free path up to (nm) | Share of the particle conductivity |
| --- | --- |
| 0.12 | 0.4% |
| 0.24 | 1.6% |
| 0.48 | 5.5% |
| 0.96 | 14.7% |
| 1.9 | 29.3% |
| 3.9 | 49.8% |
| 7.7 | 76.2% |
| 15 | 96.7% |

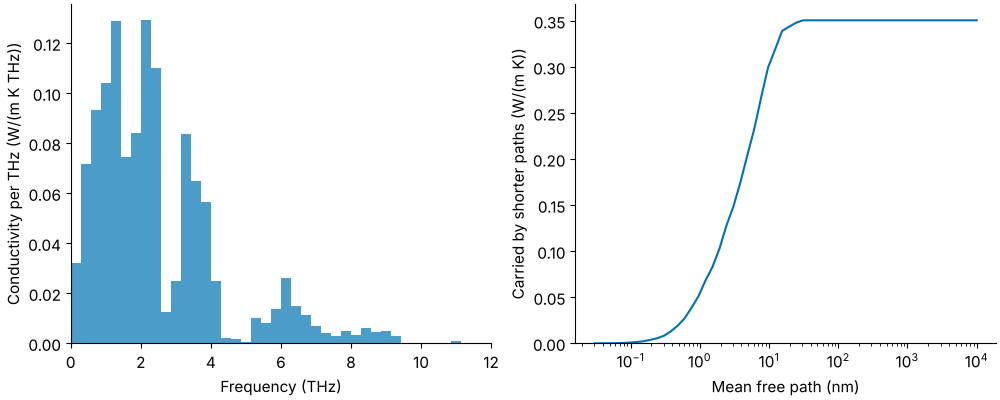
Which phonons of S4 carry the particle part of the conductivity at 300 K, by frequency (left) and accumulated over mean free path (right). Half of it comes from under 2.2 THz, and half from paths shorter than 3.9 nm.

Walls a distance L apart add a rate of about v/L to each mode. This is the mean conductivity with them, taking the terms between branches as unchanged, beside that of an isotopically pure crystal.

| T (K) | Large crystal | L = 10 nm | L = 30 nm | L = 100 nm | L = 1,000 nm | No isotopes |
| --- | --- | --- | --- | --- | --- | --- |
| 100 | 1.17 | 0.621 | 0.843 | 1.03 | 1.15 | 1.21 |
| 300 | 0.586 | 0.484 | 0.539 | 0.569 | 0.584 | 0.591 |
| 600 | 0.436 | 0.404 | 0.423 | 0.431 | 0.435 | 0.437 |

#### Convergence

At 300 K, as means over directions in W/(m K):

| Run | Wave vectors | Range of the constants (Å) | As particles | Between branches | Total |
| --- | --- | --- | --- | --- | --- |
| Main | 120 | 6.76 | 0.351 | 0.235 | 0.586 |
| Coarser mesh | 48 | 6.76 | 0.309 | 0.283 | 0.592 |
| Coarser mesh and shorter range | 48 | 5.55 | 0.253 | 0.274 | 0.527 |

The runs' differences give an error bar on the mean at 300 K. Where the finer mesh gives more, what a mesh misses is taken to go as its spacing.

| Source | Arithmetic | Change (W/(m K)) |
| --- | --- | --- |
| Mesh | 0.592 − 0.586 | 0.006 |
| Range of the constants | 0.527 − 0.592 | −0.065 |

The root of the sum of their squares is 0.065 W/(m K).

A finite mesh misses the longest sound waves, and relaxation times treat collisions that keep the crystal momentum as if they resisted the flow. Both tend to make the value too low, and leaving out four-phonon scattering and defects makes it too high.

### The polymorph's values

At 300 K the mean is 0.59 ± 0.07 W/(m K). That bar is the mean's alone, and covers the mesh and the range of the third-order constants, but those constants weren't tested against DFT for S4. It doesn't cover the harmonic supercell's size, four-phonon scattering, the shift of frequencies with temperature or defects, which may matter more.

At 300 K S4 conducts 0.841, 0.741 and 0.183 W/(m K) along its conventional axes a, b and c. Half of its particle part comes from mean free paths under 3.9 nm, and grains of 30 nm would bring the mean down to 0.539 W/(m K).

The formula for the coherence counts beating within one layer, chain or molecular unit as flow, even where no force joins that unit to the next. So it can overstate the conductivity across weak bonds, and with it the mean, which the bar doesn't cover. With the force constants interpolated between the supercell's own wave vectors, S4 has imaginary modes down to 0.14i THz, which are left out of any sum that meets them. At q = (0, 0, −1/2) in the conventional cell's reciprocal axes, interpolation gives 0.14i THz, and a supercell that holds that wave vector gives 0.23 THz. So that mode is an artefact of the interpolation. In S4 41% of the rms force at 300 K isn't harmonic, so its values at that temperature and above are rough. No separate long-range electric term is added to the phonons, so the splitting of longitudinal from transverse optical modes is missing at Γ and rough near it. The values are for a perfect crystal, and assume that the phase survives at each temperature.

The terms between branches here have Lorentzian lines, which overstate the pairs of modes that lie far apart in frequency. A rough test took the modes as damped oscillators instead, with 16 wave vectors, a small supercell and the widths found before. At 300 K it lowers the mean conductivity of S4 by 7%, or 23% in the worst direction. So the values with Lorentzians are probably too high by about that much, which their bars don't cover.

Further known sources of error: the Lorentzian lines, which overstate the terms between branches.

## Powder patterns and thermal motion of polymorph S4

DFT here is VASP in r²SCAN+rVV10.

The phonons here are calculated in the learned interatomic potential that was used for the structure search.

A powder pattern is how a laboratory would recognise the phase. The lines' places follow from the cell by Bragg's law, λ = 2d sin θ, and their strengths from the structure factor F = Σ f·exp(−2π² g·U·g)·exp(2πi g·r), summed over the atoms. Here g is the reciprocal vector of length 1/d, r an atom's place, U its tensor of mean square displacements, and f its scattering strength. For X-rays f starts at the atomic number and falls with sin θ/λ, and for neutrons it's a fixed length, which doesn't grow with the atomic number. Both come from standard tables for neutral, natural atoms. The wavelength is set to λ = 1.5406 Å (copper Kα₁) throughout.

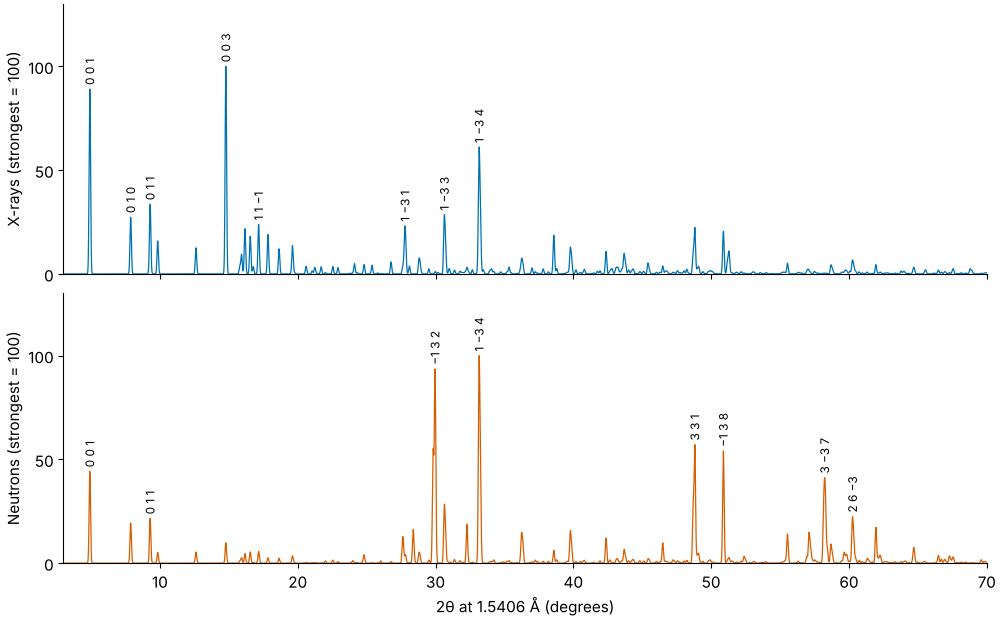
The calculated powder pattern of S4, for X-rays (top) and neutrons (bottom). Lines are given a full width of 0.12°, and some strong peaks are labelled, in the conventional cell of S4, by the reflection that adds the most at their top.

### Polymorph S4

DFT's static cell, in P1, has a = 6.414, b = 11.159 and c = 17.819 Å, with α = 90.0°, β = 82.8° and γ = 90.0°. The thermal strain comes from the learned potential's phonons in twelve strained cells. To first order it is the elastic compliance times Σ E·γ/V, where E is a mode's energy with its zero-point part, γ its Grüneisen tensor and V the volume. At 300 K that gives 0.59%, 0.46% and 1.54% along a, b and c. The cell then has a = 6.452, b = 11.211 and c = 18.093 Å, with α = 90.0°, β = 83.1° and γ = 90.0°, which is 2.7% larger in volume. The fractional coordinates are left as DFT's.

#### Thermal motion

An atom of mass m has U = Σ E·e·e*/(m·ω²), averaged over the mesh's wave vectors and summed over the branches, where E is a mode's energy with its zero-point part and e the atom's part of its eigenvector. These come from the learned potential's harmonic phonons, on a mesh of 12×8×4. A finite mesh misses a little of the longest waves' motion. At 300 K the distinct sites have the following, in Å², with B = 8π²U for the mean.

| Element and Wyckoff letter | x | y | z | Least U | Middle | Greatest | Mean U | B |
| --- | --- | --- | --- | --- | --- | --- | --- | --- |
| Cl a | 0.7628 | 0.3969 | 0.4289 | 0.0181 | 0.0198 | 0.0361 | 0.0247 | 1.95 |
| Cl a | 0.2630 | 0.5439 | 0.4289 | 0.0187 | 0.0199 | 0.0356 | 0.0247 | 1.95 |
| Cl a | 0.1728 | 0.5564 | 0.7617 | 0.0190 | 0.0197 | 0.0350 | 0.0245 | 1.94 |
| Cl a | 0.9088 | 0.0560 | 0.9256 | 0.0194 | 0.0201 | 0.0379 | 0.0258 | 2.04 |
| Cl a | 0.7574 | 0.0420 | 0.4265 | 0.0199 | 0.0208 | 0.0412 | 0.0273 | 2.15 |
| Cl a | 0.2573 | 0.8986 | 0.4265 | 0.0194 | 0.0207 | 0.0417 | 0.0273 | 2.16 |
| Cl a | 0.9440 | 0.7329 | 0.9262 | 0.0191 | 0.0205 | 0.0394 | 0.0263 | 2.08 |
| Cl a | 0.4438 | 0.8763 | 0.9262 | 0.0197 | 0.0202 | 0.0394 | 0.0264 | 2.09 |
| Cl a | 0.4755 | 0.7181 | 0.2568 | 0.0433 | 0.0752 | 0.1377 | 0.0854 | 6.74 |
| Cl a | 0.7181 | 0.2174 | 0.0997 | 0.0395 | 0.0832 | 0.1361 | 0.0863 | 6.81 |
| Cl a | 0.1947 | 0.3745 | 0.0921 | 0.0294 | 0.0502 | 0.1528 | 0.0775 | 6.12 |
| Cl a | 0.9962 | 0.5637 | 0.2614 | 0.0318 | 0.0541 | 0.0958 | 0.0606 | 4.78 |
| Cl a | 0.1420 | 0.2307 | 0.7615 | 0.0185 | 0.0193 | 0.0347 | 0.0242 | 1.91 |
| Cl a | 0.6725 | 0.0535 | 0.7623 | 0.0182 | 0.0200 | 0.0337 | 0.0240 | 1.89 |
| Cl a | 0.5287 | 0.2190 | 0.5904 | 0.0185 | 0.0197 | 0.0350 | 0.0244 | 1.93 |
| Cl a | 0.0584 | 0.3975 | 0.5914 | 0.0189 | 0.0199 | 0.0335 | 0.0241 | 1.90 |
| Cl a | 0.7892 | 0.7203 | 0.4280 | 0.0191 | 0.0200 | 0.0376 | 0.0256 | 2.02 |
| Cl a | 0.2892 | 0.2209 | 0.4280 | 0.0192 | 0.0200 | 0.0376 | 0.0256 | 2.02 |
| Cl a | 0.5538 | 0.8969 | 0.5903 | 0.0193 | 0.0200 | 0.0351 | 0.0248 | 1.96 |
| Cl a | 0.0289 | 0.7213 | 0.5905 | 0.0180 | 0.0204 | 0.0352 | 0.0246 | 1.94 |
| Cl a | 0.6414 | 0.3768 | 0.7606 | 0.0192 | 0.0201 | 0.0331 | 0.0241 | 1.90 |
| Cl a | 0.4384 | 0.2315 | 0.9242 | 0.0192 | 0.0199 | 0.0358 | 0.0250 | 1.97 |
| Cl a | 0.9365 | 0.3799 | 0.9229 | 0.0185 | 0.0202 | 0.0356 | 0.0248 | 1.96 |
| Cl a | 0.4109 | 0.5530 | 0.9242 | 0.0186 | 0.0196 | 0.0386 | 0.0256 | 2.02 |
| Cl a | 0.5588 | 0.5439 | 0.5913 | 0.0188 | 0.0196 | 0.0336 | 0.0240 | 1.89 |
| Cl a | 0.0543 | 0.0441 | 0.5903 | 0.0189 | 0.0198 | 0.0360 | 0.0249 | 1.97 |
| Cl a | 0.1470 | 0.8791 | 0.7629 | 0.0190 | 0.0198 | 0.0351 | 0.0246 | 1.95 |
| Cl a | 0.6468 | 0.7310 | 0.7627 | 0.0191 | 0.0198 | 0.0361 | 0.0250 | 1.97 |
| Cl a | 0.9724 | 0.2241 | 0.2583 | 0.0448 | 0.0726 | 0.1279 | 0.0817 | 6.45 |
| Cl a | 0.4952 | 0.3782 | 0.2615 | 0.0316 | 0.0518 | 0.0978 | 0.0604 | 4.77 |
| Cl a | 0.6925 | 0.5647 | 0.0897 | 0.0307 | 0.0516 | 0.1514 | 0.0779 | 6.15 |
| Cl a | 0.2154 | 0.7237 | 0.0995 | 0.0394 | 0.0861 | 0.1339 | 0.0865 | 6.83 |
| In a | 0.9102 | 0.5541 | 0.5097 | 0.0161 | 0.0167 | 0.0270 | 0.0199 | 1.57 |
| In a | 0.4103 | 0.3868 | 0.5098 | 0.0162 | 0.0167 | 0.0273 | 0.0201 | 1.59 |
| In a | 0.2898 | 0.3882 | 0.8425 | 0.0162 | 0.0170 | 0.0279 | 0.0204 | 1.61 |
| In a | 0.7899 | 0.2213 | 0.8428 | 0.0162 | 0.0169 | 0.0268 | 0.0200 | 1.58 |
| In a | 0.4063 | 0.0538 | 0.5089 | 0.0162 | 0.0177 | 0.0285 | 0.0208 | 1.64 |
| In a | 0.9064 | 0.8869 | 0.5091 | 0.0162 | 0.0177 | 0.0292 | 0.0210 | 1.66 |
| In a | 0.2945 | 0.7211 | 0.8437 | 0.0162 | 0.0174 | 0.0284 | 0.0206 | 1.63 |
| In a | 0.7944 | 0.8883 | 0.8442 | 0.0163 | 0.0174 | 0.0281 | 0.0206 | 1.63 |
| Te a | 0.3464 | 0.5792 | 0.1762 | 0.0304 | 0.0382 | 0.0647 | 0.0444 | 3.51 |
| Te a | 0.8458 | 0.3625 | 0.1767 | 0.0296 | 0.0374 | 0.0660 | 0.0443 | 3.50 |

| T (K) | Mean U of Cl | Mean U of In | Mean U of Te |
| --- | --- | --- | --- |
| 0 | 0.0044 | 0.0019 | 0.0025 |
| 100 | 0.0136 | 0.0071 | 0.0151 |
| 200 | 0.0257 | 0.0137 | 0.0297 |
| 300 | 0.0381 | 0.0204 | 0.0444 |
| 400 | 0.0506 | 0.0272 | 0.0591 |
| 600 | 0.0756 | 0.0407 | 0.0886 |
| 900 | 0.1132 | 0.0610 | 0.1329 |

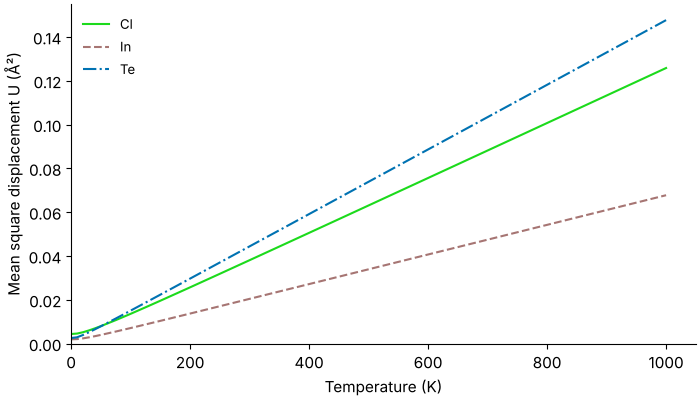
The harmonic mean square displacement along one direction in S4, averaged over directions and over each element's atoms. What remains at 0 K is zero-point motion.

#### The strongest X-ray line, worked through

For 0 0 3, d = 5.9869 Å, so 2θ = 14.78° and sin θ/λ = 0.0835 per Å. Each element's sum is over its atoms in the calculated cell of 42, and holds their phases and thermal factors.

| Element | f (electrons) | Sum, real part | Imaginary part |
| --- | --- | --- | --- |
| Cl | 15.72 | −0.991 | −0.202 |
| In | 46.43 | −7.747 | −1.427 |
| Te | 49.19 | −1.933 | −0.362 |

Adding f times each sum gives |F| = 478.4 electrons. The line's strength is |F|² times the number of equivalent reflections, 2, times the Lorentz and polarisation factor (1 + cos²2θ)/(sin²θ·cos θ) = 117.9. Neutrons have the same form without the factor 1 + cos²2θ.

#### Lines

From 2θ = 3.1° to 70°, 231 distinct reflections reach 1% of the strongest for X-rays or for neutrons. These are the 150 strongest. Reflections that overlap are listed apart.

| h k l | d (Å) | 2θ (°) | Equivalents | X-ray F (electrons) | X-ray strength (strongest = 100) | Neutron F (fm) | Neutron strength (strongest = 100) |
| --- | --- | --- | --- | --- | --- | --- | --- |
| 0 0 1 | 17.9607 | 4.92 | 2 | 148.9 | 89.1 | 37.7 | 84.2 |
| 0 1 0 | 11.2109 | 7.88 | 2 | 132.4 | 27.3 | 39.9 | 36.8 |
| 0 1 1 | 9.5116 | 9.29 | 2 | 123.1 | 17.0 | 35.4 | 20.8 |
| 0 1 −1 | 9.5090 | 9.29 | 2 | 121.8 | 16.6 | 34.9 | 20.2 |
| 0 0 2 | 8.9804 | 9.84 | 2 | 126.4 | 15.9 | 25.8 | 9.9 |
| 0 1 2 | 7.0100 | 12.62 | 2 | 103.6 | 6.5 | 24.1 | 5.3 |
| 0 1 −2 | 7.0079 | 12.62 | 2 | 101.0 | 6.1 | 23.3 | 4.9 |
| 0 0 3 | 5.9869 | 14.78 | 2 | 478.4 | 100.0 | 53.1 | 18.7 |
| 0 2 0 | 5.6054 | 15.80 | 2 | 97.5 | 3.6 | 18.2 | 1.9 |
| 1 1 0 | 5.5617 | 15.92 | 2 | 141.1 | 7.5 | 23.0 | 3.0 |
| 1 −1 0 | 5.5614 | 15.92 | 2 | 69.7 | 1.8 | 18.2 | 1.9 |
| 1 −1 1 | 5.4767 | 16.17 | 2 | 236.5 | 20.4 | 37.6 | 7.9 |
| 0 2 1 | 5.3514 | 16.55 | 2 | 208.3 | 15.1 | 40.8 | 8.8 |
| 0 2 −1 | 5.3504 | 16.56 | 2 | 94.9 | 3.1 | 16.5 | 1.4 |
| 0 1 −3 | 5.2804 | 16.78 | 2 | 73.2 | 1.8 | 8.1 | 0.3 |
| −1 1 1 | 5.1623 | 17.16 | 2 | 132.1 | 5.6 | 21.4 | 2.3 |
| 1 1 −1 | 5.1621 | 17.16 | 2 | 237.6 | 18.2 | 41.5 | 8.5 |
| 1 1 2 | 4.9671 | 17.84 | 2 | 216.7 | 14.0 | 28.2 | 3.6 |
| 1 −1 2 | 4.9662 | 17.85 | 2 | 130.4 | 5.1 | 17.1 | 1.3 |
| 0 2 2 | 4.7558 | 18.64 | 2 | 91.7 | 2.3 | 11.1 | 0.5 |
| 0 2 −2 | 4.7545 | 18.65 | 2 | 190.2 | 9.8 | 30.7 | 3.9 |
| −1 1 2 | 4.5214 | 19.62 | 2 | 225.3 | 12.4 | 36.5 | 5.1 |
| 1 1 3 | 4.3060 | 20.61 | 2 | 122.8 | 3.3 | 14.4 | 0.7 |
| 1 1 −3 | 3.8771 | 22.92 | 2 | 115.9 | 2.4 | 15.8 | 0.7 |
| 1 −1 4 | 3.6870 | 24.12 | 2 | 174.1 | 4.8 | 10.1 | 0.3 |
| 0 0 5 | 3.5921 | 24.77 | 2 | 32.3 | 0.2 | 29.1 | 2.0 |
| 1 2 3 | 3.5854 | 24.81 | 2 | 116.7 | 2.0 | 34.7 | 2.9 |
| 1 −2 3 | 3.5844 | 24.82 | 2 | 126.5 | 2.4 | 37.8 | 3.4 |
| 0 2 4 | 3.5050 | 25.39 | 2 | 142.1 | 2.9 | 8.2 | 0.2 |
| 1 1 −4 | 3.3274 | 26.77 | 2 | 175.3 | 3.9 | 14.6 | 0.4 |
| 1 3 0 | 3.2279 | 27.61 | 2 | 108.8 | 1.4 | 70.6 | 9.8 |
| 1 −3 0 | 3.2277 | 27.61 | 2 | 108.2 | 1.4 | 69.9 | 9.6 |
| 2 0 1 | 3.2207 | 27.68 | 2 | 106.6 | 1.4 | 67.6 | 8.9 |
| 1 3 1 | 3.2113 | 27.76 | 2 | 264.0 | 8.2 | 8.8 | 0.2 |
| 1 −3 1 | 3.2108 | 27.76 | 2 | 264.3 | 8.3 | 10.6 | 0.2 |
| 1 2 4 | 3.2044 | 27.82 | 2 | 133.9 | 2.1 | 45.0 | 3.9 |
| 1 −2 4 | 3.2035 | 27.83 | 2 | 125.8 | 1.9 | 42.7 | 3.5 |
| 2 0 0 | 3.2026 | 27.83 | 2 | 269.6 | 8.5 | 6.2 | 0.1 |
| 1 1 5 | 3.1729 | 28.10 | 2 | 147.7 | 2.5 | 9.1 | 0.2 |
| −1 3 1 | 3.1439 | 28.37 | 2 | 3.1 | 0.0 | 73.5 | 10.1 |
| 1 3 −1 | 3.1437 | 28.37 | 2 | 2.1 | 0.0 | 76.5 | 10.9 |
| 2 0 2 | 3.1386 | 28.41 | 2 | 6.5 | 0.0 | 84.5 | 13.3 |
| 1 3 2 | 3.0984 | 28.79 | 2 | 171.4 | 3.2 | 47.9 | 4.2 |
| 1 −3 2 | 3.0977 | 28.80 | 2 | 161.4 | 2.8 | 44.6 | 3.6 |
| 2 0 −1 | 3.0892 | 28.88 | 2 | 198.3 | 4.3 | 53.5 | 5.2 |
| 0 0 6 | 2.9935 | 29.82 | 2 | 8.7 | 0.0 | 242.6 | 100.0 |
| −1 3 2 | 2.9806 | 29.95 | 2 | 11.3 | 0.0 | 193.3 | 62.9 |
| 1 3 −2 | 2.9803 | 29.96 | 2 | 10.8 | 0.0 | 191.4 | 61.7 |
| 2 0 3 | 2.9772 | 29.99 | 2 | 16.9 | 0.0 | 188.3 | 59.6 |
| 1 3 3 | 2.9165 | 30.63 | 2 | 366.6 | 12.9 | 122.4 | 24.2 |
| 1 −3 3 | 2.9157 | 30.64 | 2 | 364.2 | 12.7 | 121.8 | 24.0 |
| 2 0 −2 | 2.9077 | 30.72 | 2 | 361.7 | 12.5 | 123.9 | 24.7 |
| −1 1 5 | 2.8832 | 30.99 | 2 | 158.6 | 2.4 | 6.9 | 0.1 |
| −1 3 3 | 2.7720 | 32.27 | 2 | 78.9 | 0.5 | 88.6 | 11.5 |
| 1 3 −3 | 2.7715 | 32.27 | 2 | 79.9 | 0.5 | 89.2 | 11.6 |
| 2 0 4 | 2.7700 | 32.29 | 2 | 68.7 | 0.4 | 93.1 | 12.7 |
| 1 3 4 | 2.7002 | 33.15 | 2 | 582.7 | 27.4 | 248.8 | 86.3 |
| 1 −3 4 | 2.6994 | 33.16 | 2 | 587.2 | 27.9 | 250.7 | 87.5 |
| 2 0 −3 | 2.6922 | 33.25 | 2 | 583.8 | 27.4 | 248.6 | 85.7 |
| 1 3 5 | 2.4772 | 36.23 | 2 | 229.2 | 3.5 | 105.1 | 13.1 |
| 1 −3 5 | 2.4765 | 36.24 | 2 | 218.1 | 3.2 | 100.5 | 11.9 |
| 2 0 −4 | 2.4704 | 36.34 | 2 | 264.5 | 4.6 | 119.4 | 16.8 |
| −1 3 5 | 2.3318 | 38.58 | 2 | 321.8 | 6.0 | 60.6 | 3.9 |
| 2 0 6 | 2.3316 | 38.58 | 2 | 316.4 | 5.8 | 57.1 | 3.4 |
| 1 3 −5 | 2.3313 | 38.59 | 2 | 315.7 | 5.8 | 58.3 | 3.6 |
| 2 2 5 | 2.3198 | 38.79 | 2 | 180.0 | 1.9 | 46.0 | 2.2 |
| 1 3 6 | 2.2649 | 39.77 | 2 | 320.4 | 5.6 | 116.5 | 13.6 |
| 1 −3 6 | 2.2642 | 39.78 | 2 | 318.0 | 5.5 | 115.7 | 13.4 |
| 2 0 −5 | 2.2591 | 39.87 | 2 | 307.4 | 5.1 | 111.0 | 12.3 |
| 2 −2 6 | 2.1526 | 41.94 | 2 | 173.3 | 1.4 | 47.0 | 2.0 |
| 2 0 7 | 2.1317 | 42.37 | 2 | 273.2 | 3.5 | 90.5 | 7.3 |
| −1 3 6 | 2.1315 | 42.37 | 2 | 280.3 | 3.7 | 93.8 | 7.9 |
| 1 3 −6 | 2.1310 | 42.38 | 2 | 283.2 | 3.8 | 95.0 | 8.0 |
| 1 3 7 | 2.0710 | 43.67 | 2 | 320.8 | 4.5 | 82.6 | 5.8 |
| 1 −3 7 | 2.0704 | 43.68 | 2 | 324.4 | 4.6 | 84.5 | 6.0 |
| 2 0 −6 | 2.0662 | 43.78 | 2 | 321.0 | 4.5 | 81.5 | 5.6 |
| 2 4 3 | 2.0409 | 44.35 | 2 | 204.7 | 1.8 | 56.5 | 2.6 |
| 1 −5 3 | 2.0205 | 44.82 | 2 | 151.4 | 1.0 | 47.5 | 1.8 |
| 0 0 9 | 1.9956 | 45.41 | 2 | 294.9 | 3.5 | 13.6 | 0.1 |
| 2 0 8 | 1.9523 | 46.48 | 2 | 204.9 | 1.6 | 98.9 | 7.4 |
| −1 3 7 | 1.9518 | 46.49 | 2 | 170.6 | 1.1 | 85.2 | 5.5 |
| 1 3 −7 | 1.9514 | 46.50 | 2 | 177.8 | 1.2 | 88.4 | 5.9 |
| 2 −4 5 | 1.8851 | 48.24 | 2 | 192.4 | 1.3 | 51.0 | 1.9 |
| 0 6 0 | 1.8685 | 48.69 | 2 | 538.6 | 10.0 | 265.3 | 49.4 |
| 3 3 1 | 1.8642 | 48.81 | 2 | 565.8 | 10.9 | 275.5 | 53.1 |
| 3 −3 1 | 1.8640 | 48.82 | 2 | 563.9 | 10.9 | 274.8 | 52.8 |
| 0 6 1 | 1.8585 | 48.97 | 2 | 145.5 | 0.7 | 57.1 | 2.3 |
| 0 6 −1 | 1.8584 | 48.98 | 2 | 159.3 | 0.9 | 63.3 | 2.8 |
| 3 3 2 | 1.8545 | 49.09 | 2 | 138.9 | 0.7 | 58.2 | 2.3 |
| 3 −3 2 | 1.8543 | 49.09 | 2 | 146.6 | 0.7 | 61.9 | 2.6 |
| 2 0 9 | 1.7935 | 50.87 | 2 | 448.6 | 6.3 | 227.4 | 33.7 |
| −1 3 8 | 1.7929 | 50.89 | 2 | 456.2 | 6.5 | 233.5 | 35.5 |
| 1 3 −8 | 1.7926 | 50.90 | 2 | 449.8 | 6.3 | 230.5 | 34.6 |
| 0 6 3 | 1.7838 | 51.17 | 2 | 290.0 | 2.6 | 41.4 | 1.1 |
| 0 6 −3 | 1.7835 | 51.18 | 2 | 291.7 | 2.6 | 43.7 | 1.2 |
| 3 3 4 | 1.7807 | 51.26 | 2 | 312.9 | 3.0 | 48.0 | 1.5 |
| 3 −3 4 | 1.7804 | 51.27 | 2 | 312.8 | 3.0 | 49.3 | 1.6 |
| −3 3 2 | 1.7791 | 51.31 | 2 | 305.6 | 2.8 | 41.9 | 1.1 |
| 3 3 −2 | 1.7791 | 51.31 | 2 | 308.1 | 2.9 | 43.7 | 1.2 |
| 1 3 9 | 1.7457 | 52.37 | 2 | 83.7 | 0.2 | 68.6 | 2.9 |
| 1 −3 9 | 1.7453 | 52.38 | 2 | 82.7 | 0.2 | 68.4 | 2.9 |
| 2 0 −8 | 1.7423 | 52.48 | 2 | 74.7 | 0.2 | 72.1 | 3.2 |
| 2 0 10 | 1.6539 | 55.52 | 2 | 264.7 | 1.8 | 124.4 | 8.8 |
| −1 3 9 | 1.6533 | 55.54 | 2 | 263.9 | 1.8 | 121.1 | 8.3 |
| 1 3 −9 | 1.6529 | 55.55 | 2 | 266.5 | 1.8 | 122.4 | 8.5 |
| 2 6 1 | 1.6163 | 56.93 | 2 | 114.7 | 0.3 | 60.9 | 2.0 |
| 2 −6 1 | 1.6161 | 56.93 | 2 | 115.4 | 0.3 | 62.5 | 2.1 |
| 4 0 1 | 1.6123 | 57.08 | 2 | 81.7 | 0.2 | 64.7 | 2.3 |
| 1 3 10 | 1.6118 | 57.10 | 2 | 41.3 | 0.0 | 150.2 | 12.2 |
| 1 −3 10 | 1.6114 | 57.11 | 2 | 41.4 | 0.0 | 151.1 | 12.4 |
| 2 0 −9 | 1.6089 | 57.21 | 2 | 43.2 | 0.0 | 149.8 | 12.1 |
| 0 6 6 | 1.5853 | 58.14 | 2 | 46.5 | 0.0 | 183.0 | 17.6 |
| 0 6 −6 | 1.5848 | 58.16 | 2 | 45.8 | 0.0 | 182.5 | 17.5 |
| 3 3 7 | 1.5835 | 58.21 | 2 | 59.4 | 0.1 | 184.6 | 17.9 |
| 3 −3 7 | 1.5832 | 58.23 | 2 | 58.4 | 0.1 | 184.0 | 17.8 |
| 2 6 3 | 1.5828 | 58.25 | 2 | 40.6 | 0.0 | 142.2 | 10.6 |
| 2 −6 3 | 1.5825 | 58.26 | 2 | 38.4 | 0.0 | 138.3 | 10.0 |
| −3 3 5 | 1.5814 | 58.30 | 2 | 56.4 | 0.1 | 187.1 | 18.4 |
| 3 3 −5 | 1.5813 | 58.31 | 2 | 56.5 | 0.1 | 187.2 | 18.4 |
| 4 0 −1 | 1.5782 | 58.43 | 2 | 59.4 | 0.1 | 153.2 | 12.3 |
| −2 6 2 | 1.5719 | 58.69 | 2 | 295.8 | 2.0 | 127.4 | 8.4 |
| 2 6 −2 | 1.5719 | 58.69 | 2 | 290.9 | 1.9 | 124.7 | 8.1 |
| 4 0 4 | 1.5693 | 58.79 | 2 | 243.8 | 1.3 | 105.1 | 5.7 |
| 2 6 4 | 1.5492 | 59.63 | 2 | 83.2 | 0.2 | 87.9 | 3.9 |
| 2 −6 4 | 1.5488 | 59.65 | 2 | 83.4 | 0.2 | 90.0 | 4.1 |
| 3 −5 0 | 1.5462 | 59.76 | 2 | 168.9 | 0.6 | 68.6 | 2.4 |
| 4 0 −2 | 1.5446 | 59.83 | 2 | 64.9 | 0.1 | 77.3 | 3.0 |
| 1 7 −1 | 1.5440 | 59.85 | 2 | 184.3 | 0.7 | 70.4 | 2.5 |
| −2 6 3 | 1.5351 | 60.24 | 2 | 340.9 | 2.5 | 182.4 | 16.6 |
| 2 6 −3 | 1.5349 | 60.24 | 2 | 350.2 | 2.6 | 187.1 | 17.5 |
| 4 −2 3 | 1.5347 | 60.26 | 2 | 154.9 | 0.5 | 63.1 | 2.0 |
| 4 0 5 | 1.5329 | 60.33 | 2 | 396.8 | 3.3 | 206.0 | 21.1 |
| 3 5 −1 | 1.5292 | 60.50 | 2 | 174.1 | 0.6 | 72.1 | 2.6 |
| −1 7 2 | 1.5236 | 60.74 | 2 | 179.5 | 0.7 | 68.1 | 2.3 |
| 0 0 12 | 1.4967 | 61.95 | 2 | 468.0 | 4.4 | 261.1 | 32.6 |
| 1 3 11 | 1.4942 | 62.07 | 2 | 12.4 | 0.0 | 63.4 | 1.9 |
| 2 0 −10 | 1.4917 | 62.18 | 2 | 16.9 | 0.0 | 72.1 | 2.5 |
| −2 6 4 | 1.4903 | 62.24 | 2 | 139.6 | 0.4 | 78.8 | 3.0 |
| 2 6 −4 | 1.4901 | 62.25 | 2 | 126.4 | 0.3 | 72.3 | 2.5 |
| 4 0 6 | 1.4886 | 62.33 | 2 | 127.5 | 0.3 | 67.1 | 2.1 |
| −2 6 5 | 1.4399 | 64.68 | 2 | 263.3 | 1.3 | 113.9 | 5.8 |
| 2 6 −5 | 1.4397 | 64.69 | 2 | 259.2 | 1.2 | 111.8 | 5.6 |
| 4 0 7 | 1.4386 | 64.75 | 2 | 227.8 | 0.9 | 105.2 | 5.0 |
| 2 6 7 | 1.4053 | 66.48 | 2 | 232.1 | 0.9 | 89.1 | 3.4 |
| 2 −6 7 | 1.4049 | 66.50 | 2 | 236.1 | 1.0 | 91.2 | 3.6 |
| 4 0 −5 | 1.4011 | 66.70 | 2 | 201.0 | 0.7 | 83.7 | 3.0 |
| 1 3 12 | 1.3906 | 67.27 | 2 | 55.6 | 0.1 | 76.4 | 2.5 |
| 1 −3 12 | 1.3903 | 67.29 | 2 | 55.1 | 0.1 | 76.1 | 2.5 |
| 2 0 −11 | 1.3885 | 67.39 | 2 | 53.4 | 0.0 | 73.7 | 2.3 |
| 4 0 8 | 1.3850 | 67.58 | 2 | 245.2 | 1.0 | 72.7 | 2.2 |

### Limits

As a test, six supercells were drawn from the harmonic phonons' own distribution of displacements, with zero-point motion. This is the rms force that the harmonic constants miss in them, as a share of the whole, at the first of 100, 300 and 600 K where it passes 40%. The test's supercell is smaller than the phonons', and has harmonic constants of its own. A large share need not shift an element's mean frequency much.

| T (K) | All atoms of S4 | Cl | In | Te |
| --- | --- | --- | --- | --- |
| 300 | 41% | 41% | 31% | 58% |

Texture, absorption, anomalous scattering and diffuse scattering are left out. Neutrons are strongly absorbed by natural In, and that absorption is left out. With the force constants interpolated between the supercell's own wave vectors, S4 has imaginary modes down to 0.14i THz, which are left out of any sum that meets them. At q = (0, 0, −1/2) in the conventional cell's reciprocal axes, interpolation gives 0.14i THz, and a supercell that holds that wave vector gives 0.23 THz. So that mode is an artefact of the interpolation. In S4 41% of the rms force at 300 K isn't harmonic, so its values at that temperature and above are rough. No separate long-range electric term is added to the phonons, so the splitting of longitudinal from transverse optical modes is missing at Γ and rough near it.

## Local structure and the atoms' vibrations of polymorph S4

The phonons here are calculated in the learned interatomic potential that was used for the structure search.

Total scattering and X-ray absorption fine structure see distances between atoms, blurred by vibration. Neighbours tend to move together, so the blur is less than their separate motions would give. For two atoms joined by the unit vector d, the mean square relative displacement is σ² = d·U₁·d + d·U₂·d − 2⟨(d·u₁)(d·u₂)⟩, where U is an atom's own mean square displacement and the last term is summed over all the phonons with their phases.

### Polymorph S4

The phonons are the learned potential's, from a supercell of 1428 atoms and a mesh of 12×8×4 wave vectors. Distances are those of its static structure, with no thermal expansion.

#### Near contacts

Each row is a set of contacts that symmetry makes equal, in the first shell of its two elements. Two elements are listed if their shortest distance is within 1.25 times the larger of their nearest-neighbour distances. A shell ends at the widest gap in their distances that begins within 1.35 times the shortest. σ² is in Å². The last column is the share of the two atoms' separate motion at 300 K that their moving together removes.

| Pair | Length (Å) | In the primitive cell | σ² at 20 K | σ² at 100 K | σ² at 200 K | σ² at 300 K | σ² at 450 K | σ² at 600 K | Correlation |
| --- | --- | --- | --- | --- | --- | --- | --- | --- | --- |
| In–Cl | 2.500 | 1 | 0.0025 | 0.0029 | 0.0040 | 0.0054 | 0.0077 | 0.0101 | 85% |
| In–Cl | 2.500 | 1 | 0.0025 | 0.0029 | 0.0040 | 0.0054 | 0.0077 | 0.0101 | 86% |
| In–Cl | 2.501 | 1 | 0.0026 | 0.0029 | 0.0040 | 0.0055 | 0.0078 | 0.0102 | 87% |
| In–Cl | 2.502 | 1 | 0.0026 | 0.0029 | 0.0040 | 0.0055 | 0.0078 | 0.0103 | 86% |
| In–Cl | 2.504 | 1 | 0.0026 | 0.0029 | 0.0041 | 0.0055 | 0.0079 | 0.0103 | 85% |
| In–Cl | 2.505 | 1 | 0.0026 | 0.0029 | 0.0041 | 0.0055 | 0.0079 | 0.0103 | 86% |
| In–Cl | 2.505 | 1 | 0.0026 | 0.0029 | 0.0041 | 0.0055 | 0.0079 | 0.0104 | 86% |
| In–Cl | 2.506 | 1 | 0.0026 | 0.0029 | 0.0041 | 0.0056 | 0.0080 | 0.0105 | 86% |
| In–Cl | 2.506 | 1 | 0.0026 | 0.0029 | 0.0041 | 0.0056 | 0.0080 | 0.0104 | 85% |
| In–Cl | 2.506 | 1 | 0.0026 | 0.0029 | 0.0041 | 0.0056 | 0.0080 | 0.0104 | 86% |
| In–Cl | 2.508 | 1 | 0.0026 | 0.0030 | 0.0041 | 0.0056 | 0.0080 | 0.0105 | 85% |
| In–Cl | 2.508 | 1 | 0.0026 | 0.0030 | 0.0041 | 0.0056 | 0.0080 | 0.0105 | 86% |
| In–Cl | 2.508 | 1 | 0.0026 | 0.0029 | 0.0041 | 0.0056 | 0.0080 | 0.0105 | 86% |
| In–Cl | 2.509 | 1 | 0.0026 | 0.0030 | 0.0042 | 0.0057 | 0.0081 | 0.0107 | 87% |
| In–Cl | 2.509 | 1 | 0.0026 | 0.0029 | 0.0041 | 0.0056 | 0.0080 | 0.0105 | 85% |
| In–Cl | 2.509 | 1 | 0.0026 | 0.0030 | 0.0042 | 0.0057 | 0.0081 | 0.0106 | 85% |
| In–Cl | 2.509 | 1 | 0.0026 | 0.0030 | 0.0042 | 0.0057 | 0.0081 | 0.0106 | 86% |
| In–Cl | 2.509 | 1 | 0.0026 | 0.0030 | 0.0041 | 0.0056 | 0.0081 | 0.0106 | 85% |
| In–Cl | 2.510 | 1 | 0.0026 | 0.0030 | 0.0042 | 0.0057 | 0.0081 | 0.0107 | 86% |
| In–Cl | 2.510 | 1 | 0.0026 | 0.0030 | 0.0042 | 0.0057 | 0.0082 | 0.0107 | 86% |
| In–Cl | 2.510 | 1 | 0.0026 | 0.0030 | 0.0042 | 0.0057 | 0.0082 | 0.0107 | 86% |
| In–Cl | 2.510 | 1 | 0.0026 | 0.0030 | 0.0042 | 0.0057 | 0.0082 | 0.0107 | 86% |
| In–Cl | 2.510 | 1 | 0.0026 | 0.0030 | 0.0042 | 0.0057 | 0.0081 | 0.0106 | 86% |
| In–Cl | 2.510 | 1 | 0.0026 | 0.0030 | 0.0042 | 0.0057 | 0.0082 | 0.0107 | 86% |
| In–Cl | 2.510 | 1 | 0.0026 | 0.0030 | 0.0042 | 0.0057 | 0.0081 | 0.0106 | 86% |
| In–Cl | 2.510 | 1 | 0.0026 | 0.0030 | 0.0042 | 0.0057 | 0.0081 | 0.0106 | 86% |
| In–Cl | 2.511 | 1 | 0.0026 | 0.0030 | 0.0042 | 0.0057 | 0.0082 | 0.0107 | 86% |
| In–Cl | 2.511 | 1 | 0.0026 | 0.0030 | 0.0042 | 0.0057 | 0.0081 | 0.0106 | 86% |
| In–Cl | 2.511 | 1 | 0.0026 | 0.0030 | 0.0042 | 0.0057 | 0.0082 | 0.0107 | 87% |
| In–Cl | 2.511 | 1 | 0.0026 | 0.0030 | 0.0042 | 0.0057 | 0.0082 | 0.0107 | 85% |
| In–Cl | 2.512 | 1 | 0.0026 | 0.0030 | 0.0042 | 0.0057 | 0.0081 | 0.0107 | 86% |
| In–Cl | 2.512 | 1 | 0.0026 | 0.0030 | 0.0042 | 0.0058 | 0.0082 | 0.0108 | 86% |
| In–Cl | 2.512 | 1 | 0.0026 | 0.0030 | 0.0042 | 0.0057 | 0.0082 | 0.0107 | 86% |
| In–Cl | 2.513 | 1 | 0.0026 | 0.0030 | 0.0042 | 0.0058 | 0.0083 | 0.0109 | 86% |
| In–Cl | 2.513 | 1 | 0.0026 | 0.0030 | 0.0042 | 0.0057 | 0.0082 | 0.0107 | 86% |
| In–Cl | 2.513 | 1 | 0.0026 | 0.0030 | 0.0042 | 0.0058 | 0.0083 | 0.0108 | 86% |
| In–Cl | 2.514 | 1 | 0.0026 | 0.0030 | 0.0043 | 0.0058 | 0.0083 | 0.0109 | 86% |
| In–Cl | 2.514 | 1 | 0.0026 | 0.0030 | 0.0042 | 0.0058 | 0.0083 | 0.0109 | 86% |
| In–Cl | 2.514 | 1 | 0.0026 | 0.0030 | 0.0042 | 0.0057 | 0.0082 | 0.0108 | 86% |
| In–Cl | 2.514 | 1 | 0.0026 | 0.0030 | 0.0042 | 0.0058 | 0.0083 | 0.0109 | 86% |
| In–Cl | 2.515 | 1 | 0.0027 | 0.0030 | 0.0043 | 0.0059 | 0.0084 | 0.0110 | 86% |
| In–Cl | 2.516 | 1 | 0.0027 | 0.0030 | 0.0043 | 0.0059 | 0.0084 | 0.0110 | 86% |
| In–Cl | 2.516 | 1 | 0.0027 | 0.0030 | 0.0043 | 0.0059 | 0.0084 | 0.0110 | 85% |
| In–Cl | 2.516 | 1 | 0.0027 | 0.0030 | 0.0043 | 0.0058 | 0.0084 | 0.0109 | 86% |
| In–Cl | 2.517 | 1 | 0.0027 | 0.0030 | 0.0043 | 0.0059 | 0.0084 | 0.0111 | 86% |
| In–Cl | 2.518 | 1 | 0.0027 | 0.0031 | 0.0044 | 0.0060 | 0.0085 | 0.0112 | 85% |
| In–Cl | 2.519 | 1 | 0.0027 | 0.0031 | 0.0043 | 0.0059 | 0.0085 | 0.0112 | 86% |
| In–Cl | 2.519 | 1 | 0.0027 | 0.0031 | 0.0044 | 0.0060 | 0.0086 | 0.0112 | 86% |
| Te–Cl | 2.300 | 1 | 0.0017 | 0.0017 | 0.0020 | 0.0025 | 0.0034 | 0.0044 | 97% |
| Te–Cl | 2.302 | 1 | 0.0017 | 0.0017 | 0.0021 | 0.0026 | 0.0035 | 0.0045 | 97% |
| Te–Cl | 2.312 | 1 | 0.0017 | 0.0018 | 0.0022 | 0.0027 | 0.0037 | 0.0047 | 97% |
| Te–Cl | 2.312 | 1 | 0.0017 | 0.0018 | 0.0022 | 0.0027 | 0.0037 | 0.0047 | 97% |
| Te–Cl | 2.490 | 1 | 0.0027 | 0.0038 | 0.0059 | 0.0084 | 0.0121 | 0.0160 | 89% |
| Te–Cl | 2.491 | 1 | 0.0027 | 0.0039 | 0.0060 | 0.0084 | 0.0123 | 0.0161 | 89% |
| Te–Cl | 2.526 | 1 | 0.0029 | 0.0042 | 0.0065 | 0.0093 | 0.0135 | 0.0178 | 88% |
| Te–Cl | 2.530 | 1 | 0.0029 | 0.0042 | 0.0066 | 0.0093 | 0.0136 | 0.0179 | 88% |
| Te–Cl | 2.960 | 1 | 0.0056 | 0.0116 | 0.0212 | 0.0312 | 0.0463 | 0.0616 | 75% |
| Te–Cl | 2.961 | 1 | 0.0056 | 0.0114 | 0.0208 | 0.0307 | 0.0456 | 0.0606 | 75% |
| Te–Cl | 3.057 | 1 | 0.0067 | 0.0161 | 0.0302 | 0.0447 | 0.0667 | 0.0887 | 71% |
| Te–Cl | 3.071 | 1 | 0.0068 | 0.0162 | 0.0304 | 0.0450 | 0.0671 | 0.0892 | 71% |

Where a shell is narrow, a measurement sees its thermal σ² and the static variance of its lengths added together. By kind, and split at any gap of over 0.2 Å, these are:

| Pair | Contacts in the primitive cell | Mean length (Å) | Static variance (Å²) | Thermal σ² at 20 K (Å²) | At 300 K | Range of lengths (Å) | Range of σ² at 300 K |
| --- | --- | --- | --- | --- | --- | --- | --- |
| In–Cl | 48 | 2.510 | 0.0000 | 0.0026 | 0.0057 | 2.500 to 2.519 | 0.0054 to 0.0060 |
| Te–Cl from 2.30 Å | 8 | 2.408 | 0.0105 | 0.0023 | 0.0057 | 2.300 to 2.530 | 0.0025 to 0.0093 |
| Te–Cl from 2.96 Å | 4 | 3.012 | 0.0027 | 0.0062 | 0.0379 | 2.960 to 3.071 | 0.0307 to 0.0450 |

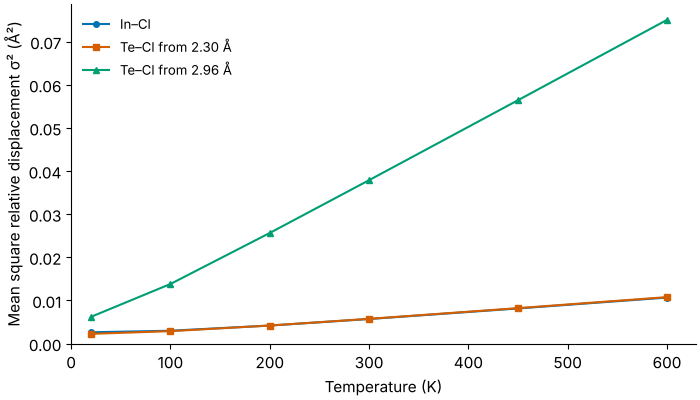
The mean σ² of each kind of near contact in S4. A stiff bond has a small value that rises slowly.

#### Pair distribution

Every pair within 13.5 Å adds a Gaussian of variance σ² at its distance. With ρᵢⱼ(r) the pairs of two elements per Å and per atom, each counted from both of its atoms, ρ the atoms per Å³ and w an element's weight, G(r) = Σ wᵢ·wⱼ·ρᵢⱼ(r)/(⟨w⟩²·r) − 4πr·ρ. Here ρ = 1/29.418. For X-rays w is taken as the atomic number, and for neutrons it is the natural element's scattering length in pymatgen's table. At 300 K, in 1/Å²:

| r (Å) | X-rays | neutrons |
| --- | --- | --- |
| 1.20 | −0.51 | −0.51 |
| 1.30 | −0.56 | −0.56 |
| 1.40 | −0.60 | −0.60 |
| 1.50 | −0.64 | −0.64 |
| 1.60 | −0.68 | −0.68 |
| 1.70 | −0.73 | −0.73 |
| 1.80 | −0.77 | −0.77 |
| 1.90 | −0.81 | −0.81 |
| 2.00 | −0.85 | −0.85 |
| 2.10 | −0.90 | −0.90 |
| 2.20 | −0.82 | −0.87 |
| 2.30 | 0.13 | −0.39 |
| 2.40 | 1.76 | 0.18 |
| 2.50 | 5.89 | 1.86 |
| 2.60 | 2.30 | 0.34 |
| 2.70 | −0.77 | −0.98 |
| 2.80 | −1.07 | −1.12 |
| 2.90 | −1.07 | −1.13 |
| 3.00 | −1.08 | −1.13 |
| 3.10 | −1.11 | −1.09 |
| 3.20 | −1.07 | −0.78 |
| 3.30 | −0.73 | 0.35 |
| 3.40 | −0.08 | 2.28 |
| 3.50 | 0.71 | 3.69 |
| 3.60 | 2.27 | 4.09 |
| 3.70 | 2.79 | 3.29 |
| 3.80 | 0.75 | 1.76 |
| 3.90 | −0.52 | 0.54 |
| 4.00 | −0.84 | −0.24 |
| 4.10 | −1.06 | −0.79 |
| 4.20 | −1.16 | −1.13 |
| 4.30 | −0.89 | −1.21 |
| 4.40 | −0.28 | −1.06 |
| 4.50 | 0.24 | −0.90 |
| 4.60 | 0.19 | −0.93 |
| 4.70 | −0.32 | −1.11 |
| 4.80 | −0.75 | −1.13 |
| 4.90 | −0.76 | −0.56 |
| 5.00 | −0.65 | 0.19 |
| 5.10 | −0.94 | −0.10 |
| 5.20 | −1.31 | −0.71 |
| 5.30 | −1.42 | −0.95 |
| 5.40 | −1.28 | −1.06 |
| 5.50 | −0.72 | −1.01 |
| 5.60 | 0.36 | −0.69 |
| 5.70 | 1.34 | −0.27 |
| 5.80 | 1.52 | −0.05 |
| 5.90 | 1.18 | 0.12 |
| 6.00 | 0.94 | 0.55 |
| 6.10 | 1.03 | 1.34 |
| 6.20 | 1.54 | 2.31 |
| 6.30 | 2.12 | 2.92 |
| 6.40 | 1.84 | 2.59 |
| 6.50 | 0.55 | 1.43 |
| 6.60 | −0.72 | 0.17 |
| 6.70 | −1.19 | −0.56 |
| 6.80 | −0.97 | −0.68 |
| 6.90 | −0.53 | −0.50 |
| 7.00 | −0.21 | −0.34 |
| 7.10 | −0.07 | −0.34 |
| 7.20 | 0.01 | −0.45 |
| 7.30 | 0.10 | −0.57 |
| 7.40 | 0.18 | −0.61 |
| 7.50 | 0.29 | −0.60 |
| 7.60 | 0.47 | −0.59 |
| 7.70 | 0.63 | −0.57 |
| 7.80 | 0.55 | −0.48 |
| 7.90 | 0.18 | −0.26 |
| 8.00 | −0.27 | 0.00 |

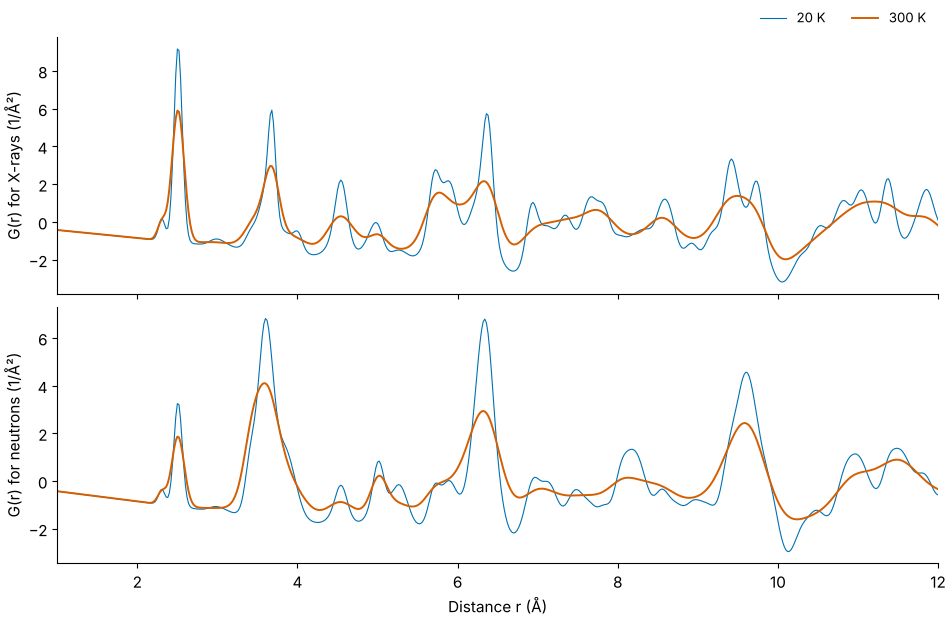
The reduced pair distribution function of S4 at 20 and 300 K, weighted for X-rays and for neutrons. The peaks' widths come from harmonic vibration alone, with no instrument's blur.

#### Kinetic energies and isotopes

An atom's kinetic energy K is half of its share of every mode's energy, and its mean force constant is its mass times its mean square angular frequency. K exceeds the classical 3kT/2 by an amount that, when hot, goes as the force constant over the mass, so among one element's sites the stiffest draws the heavy isotopes most. Modes too soft to count elsewhere are given their classical energy here. For a nominal isotope one unit heavier than the element's mean mass m, whether or not it has one, ln β = (K/kT − 3/2)/(m + 1), to first order in the mass. For the first site below at 300 K that is (41.867/25.852 − 1.5)/(35.45 + 1) = 3.28×10⁻³. Between two phases at equilibrium the difference of their 1000 ln β is the vibrational part of the fractionation, per thousand. In the heaviest elements the nucleus's size matters more.

| Element | Atoms | Nearest neighbour (Å) | K at 20 K (meV) | K at 300 K | K at 600 K | Force constant (N/m) | 1000 ln β at 300 K | At 600 K |
| --- | --- | --- | --- | --- | --- | --- | --- | --- |
| Cl | 1 | 2.500 | 17.461 | 41.867 | 79.129 | 89 | 3.28 | 0.83 |
| Cl | 1 | 2.500 | 17.459 | 41.865 | 79.128 | 89 | 3.28 | 0.83 |
| Cl | 1 | 2.510 | 17.353 | 41.807 | 79.098 | 87 | 3.21 | 0.82 |
| Cl | 1 | 2.510 | 17.094 | 41.741 | 79.064 | 85 | 3.14 | 0.80 |
| Cl | 1 | 2.509 | 16.960 | 41.709 | 79.047 | 84 | 3.11 | 0.79 |
| Cl | 1 | 2.510 | 16.941 | 41.703 | 79.044 | 84 | 3.10 | 0.79 |
| Cl | 1 | 2.506 | 17.183 | 41.782 | 79.085 | 86 | 3.19 | 0.81 |
| Cl | 1 | 2.510 | 17.061 | 41.738 | 79.062 | 85 | 3.14 | 0.80 |
| Cl | 1 | 2.302 | 15.520 | 41.931 | 79.183 | 92 | 3.35 | 0.86 |
| Cl | 1 | 2.312 | 15.172 | 41.817 | 79.123 | 89 | 3.22 | 0.83 |
| Cl | 1 | 2.490 | 13.555 | 40.881 | 78.625 | 60 | 2.23 | 0.57 |
| Cl | 1 | 2.530 | 13.557 | 40.809 | 78.587 | 58 | 2.16 | 0.55 |
| Cl | 1 | 2.508 | 17.348 | 41.811 | 79.100 | 87 | 3.22 | 0.82 |
| Cl | 1 | 2.509 | 17.391 | 41.822 | 79.105 | 88 | 3.23 | 0.82 |
| Cl | 1 | 2.509 | 17.372 | 41.818 | 79.104 | 88 | 3.23 | 0.82 |
| Cl | 1 | 2.509 | 17.316 | 41.796 | 79.092 | 87 | 3.20 | 0.82 |
| Cl | 1 | 2.502 | 17.251 | 41.794 | 79.091 | 87 | 3.20 | 0.81 |
| Cl | 1 | 2.501 | 17.249 | 41.793 | 79.091 | 87 | 3.20 | 0.81 |
| Cl | 1 | 2.505 | 17.330 | 41.803 | 79.095 | 87 | 3.21 | 0.82 |
| Cl | 1 | 2.509 | 17.366 | 41.816 | 79.102 | 87 | 3.22 | 0.82 |
| Cl | 1 | 2.505 | 17.357 | 41.809 | 79.099 | 87 | 3.22 | 0.82 |
| Cl | 1 | 2.510 | 17.253 | 41.791 | 79.090 | 87 | 3.20 | 0.81 |
| Cl | 1 | 2.504 | 17.393 | 41.830 | 79.110 | 88 | 3.24 | 0.82 |
| Cl | 1 | 2.506 | 17.409 | 41.851 | 79.121 | 89 | 3.26 | 0.83 |
| Cl | 1 | 2.511 | 17.325 | 41.797 | 79.092 | 87 | 3.20 | 0.82 |
| Cl | 1 | 2.506 | 17.344 | 41.810 | 79.099 | 87 | 3.22 | 0.82 |
| Cl | 1 | 2.508 | 17.298 | 41.794 | 79.091 | 87 | 3.20 | 0.81 |
| Cl | 1 | 2.510 | 17.296 | 41.797 | 79.093 | 87 | 3.20 | 0.82 |
| Cl | 1 | 2.300 | 15.641 | 41.964 | 79.201 | 93 | 3.38 | 0.87 |
| Cl | 1 | 2.526 | 13.644 | 40.834 | 78.600 | 59 | 2.18 | 0.55 |
| Cl | 1 | 2.491 | 13.263 | 40.814 | 78.591 | 59 | 2.16 | 0.55 |
| Cl | 1 | 2.312 | 15.188 | 41.822 | 79.125 | 89 | 3.23 | 0.83 |
| In | 1 | 2.500 | 12.518 | 40.670 | 78.519 | 176 | 0.63 | 0.16 |
| In | 1 | 2.500 | 12.489 | 40.662 | 78.514 | 175 | 0.63 | 0.16 |
| In | 1 | 2.506 | 12.487 | 40.662 | 78.514 | 175 | 0.63 | 0.16 |
| In | 1 | 2.504 | 12.540 | 40.680 | 78.524 | 177 | 0.64 | 0.16 |
| In | 1 | 2.501 | 12.538 | 40.679 | 78.523 | 177 | 0.63 | 0.16 |
| In | 1 | 2.502 | 12.515 | 40.673 | 78.520 | 176 | 0.63 | 0.16 |
| In | 1 | 2.508 | 12.517 | 40.671 | 78.519 | 176 | 0.63 | 0.16 |
| In | 1 | 2.506 | 12.513 | 40.669 | 78.518 | 176 | 0.63 | 0.16 |
| Te | 1 | 2.302 | 13.116 | 41.185 | 78.793 | 253 | 0.72 | 0.19 |
| Te | 1 | 2.300 | 13.116 | 41.186 | 78.794 | 253 | 0.72 | 0.19 |

### Limits

As a test, six supercells were drawn from the harmonic phonons' own distribution of displacements, with zero-point motion. This is the rms force that the harmonic constants miss in them, as a share of the whole, at the first of 100, 300 and 600 K where it passes 40%. The test's supercell is smaller than the phonons', and has harmonic constants of its own. A large share need not shift an element's mean frequency much.

| T (K) | All atoms of S4 | Cl | In | Te |
| --- | --- | --- | --- | --- |
| 300 | 41% | 41% | 31% | 58% |

The motion is harmonic, so the peaks are symmetric. These values have no error bar of their own. With the force constants interpolated between the supercell's own wave vectors, S4 has imaginary modes down to 0.14i THz, which are left out of any sum that meets them. At q = (0, 0, −1/2) in the conventional cell's reciprocal axes, interpolation gives 0.14i THz, and a supercell that holds that wave vector gives 0.23 THz. So that mode is an artefact of the interpolation. In S4 41% of the rms force at 300 K isn't harmonic, so its values at that temperature and above are rough. No separate long-range electric term is added to the phonons, so the splitting of longitudinal from transverse optical modes is missing at Γ and rough near it. Neutrons are strongly absorbed by natural In, and that absorption is left out.

## Optical properties of In4TeCl16 in polymorph S4

It is one ordered structure, in space group P1.

#### Set-up

The cell has 42 atoms, and these vectors in Å, which fix the axes x, y and z and all fractional coordinates: a₁ = (6.4143, 0.0006, 0.0015); a₂ = (-0.0100, 11.1592, 0.0010); a₃ = (-2.2437, -0.0016, 17.6768). The ground state is that of r²SCAN+rVV10 in VASP, at 600 eV on a 3×2×1 mesh, with 340 valence electrons.

```
       N       E                     dE             d eps       ncg     rms          rms(c)
DAV:   1    -0.467551968956E+03   -0.46755E+03   -0.46612E+01  2960   0.624E+01    0.126E+01
DAV:   2    -0.465809334933E+03    0.17426E+01   -0.72085E+00  3128   0.362E+01    0.153E+01
DAV:   3    -0.465814842820E+03   -0.55079E-02   -0.79771E-01  3304   0.713E+00    0.140E+01
DAV:   4    -0.465576580572E+03    0.23826E+00   -0.42317E-01  3032   0.641E+00    0.903E+00
DAV:   5    -0.465405955119E+03    0.17063E+00   -0.96297E-01  3016   0.880E+00    0.443E+00
DAV:   6    -0.465386188639E+03    0.19766E-01   -0.19954E-01  3208   0.336E+00    0.337E+00
DAV:   7    -0.465380490026E+03    0.56986E-02   -0.27137E-02  3264   0.112E+00    0.308E+00
DAV:   8    -0.465379462038E+03    0.10280E-02   -0.34353E-03  3320   0.451E-01    0.295E+00
DAV:   9    -0.465372767491E+03    0.66945E-02   -0.10457E-02  2936   0.132E+00    0.241E+00
DAV:  10    -0.465373201825E+03   -0.43433E-03   -0.63632E-02  2976   0.329E+00    0.196E+00
DAV:  11    -0.465374696892E+03   -0.14951E-02   -0.22938E-02  3248   0.114E+00    0.118E+00
DAV:  12    -0.465374350976E+03    0.34592E-03   -0.31357E-03  3224   0.431E-01    0.902E-01
DAV:  13    -0.465374257745E+03    0.93231E-04   -0.63604E-04  2776   0.272E-01    0.754E-01
DAV:  14    -0.465374404932E+03   -0.14719E-03   -0.50636E-04  2576   0.138E-01    0.555E-01
DAV:  15    -0.465377115813E+03   -0.27109E-02   -0.59780E-03  2872   0.964E-01    0.523E-01
DAV:  16    -0.465378703757E+03   -0.15879E-02   -0.62525E-03  3112   0.441E-01    0.747E-01
DAV:  17    -0.465378888847E+03   -0.18509E-03   -0.58003E-04  3176   0.216E-01    0.577E-01
DAV:  18    -0.465379500034E+03   -0.61119E-03   -0.11105E-04  1992   0.120E-01    0.530E-01
DAV:  19    -0.465381022083E+03   -0.15220E-02   -0.16738E-03  2704   0.207E-01    0.995E-02
DAV:  20    -0.465381251140E+03   -0.22906E-03   -0.43024E-04  2728   0.178E-01    0.659E-02
DAV:  21    -0.465381309782E+03   -0.58642E-04   -0.22740E-05  1368   0.645E-02    0.602E-02
DAV:  22    -0.465381561246E+03   -0.25146E-03   -0.74332E-05  1768   0.102E-01    0.399E-02
DAV:  23    -0.465381809254E+03   -0.24801E-03   -0.21887E-04  2208   0.203E-01    0.268E-02
DAV:  24    -0.465381817326E+03   -0.80720E-05   -0.14626E-05  1352   0.534E-02
   1 F= -.46538182E+03 E0= -.46538182E+03  d E =-.185850E-19
```

Its density was then held while many empty bands were found on other meshes. ε₂ is the sum of the squared dipoles of all the vertical transitions at each energy, integrated by tetrahedra, and ε₁ follows from it by the Kramers–Kronig relation. This treats electrons and holes as independent, so it has no excitons, no local fields and no transitions that need a phonon. These are the optical run's main settings.

```
ENCUT = 600
NBANDS = 519
ISMEAR = -5
SIGMA = 0.03
METAGGA = R2SCAN
LUSE_VDW = True
BPARAM = 11.95
CPARAM = 0.0093
ICHARG = 11
LOPTICS = True
OMEGAMAX = 120
NEDOS = 12001
CSHIFT = 1e-06
```

#### Convergence

On the 2×2×2 mesh VASP's real part begins with the static tensor:

```
  frequency dependent      REAL DIELECTRIC FUNCTION (independent particle, no local field effects) density-density
     E(ev)        X           Y           Z          XY          YZ          ZX
    0.000000    3.621551    3.473410    3.484670    0.000314    0.001338    0.061385
```

On the 4×2×2 mesh VASP's real part begins with the static tensor:

```
  frequency dependent      REAL DIELECTRIC FUNCTION (independent particle, no local field effects) density-density
     E(ev)        X           Y           Z          XY          YZ          ZX
    0.000000    3.616766    3.474741    3.491838    0.000225    0.002552    0.066559
```

| Mesh | Distinct points | Bands | Complete to (eV) | Least direct gap (eV) | ε₁(0) along x | Along y | Along z | Mean |
| --- | --- | --- | --- | --- | --- | --- | --- | --- |
| 2×2×2 | 8 | 528 | 25.19 | 3.344 | 3.622 | 3.473 | 3.485 | 3.527 |
| 4×2×2 | 12 | 528 | 25.17 | 3.344 | 3.617 | 3.475 | 3.492 | 3.528 |

A run is complete up to its top band's lowest level, measured from the valence top. VASP rounds the number of bands up to suit its processors, so two meshes can have unlike numbers. The finer mesh is the one used from here on. As a check, the static limit was also summed directly from the dipoles at the mesh's points, as ε = 1 + (8π e²/V) Σ w r²/ΔE, where r² is the squared dipole as a mean over x, y and z, with e² = 14.400 eV Å, V = 1265.32 Å³ and w each point's weight with its spins. That gives 3.522, against 3.528 from VASP. Up to 23 eV, where both runs are complete, this sum is 3.495 on the coarser mesh and 3.489 on the finer. The table shows how this sum and the oscillator strengths build up with the transitions' energy.

| Up to (eV) | ε₁(0) so far | Electrons' worth of strength |
| --- | --- | --- |
| 4 | 1.144 | 1.81 |
| 5 | 1.385 | 6.38 |
| 6 | 1.721 | 15.64 |
| 7 | 1.911 | 22.92 |
| 8 | 2.118 | 33.82 |
| 9 | 2.398 | 52.33 |
| 10 | 2.592 | 68.42 |
| 11 | 2.776 | 86.98 |
| 12 | 2.953 | 108.39 |
| 14 | 3.218 | 148.94 |
| 16 | 3.337 | 173.25 |
| 18 | 3.406 | 191.38 |
| 20 | 3.447 | 204.84 |
| 22 | 3.478 | 217.39 |
| 24 | 3.496 | 226.07 |
| 26 | 3.506 | 231.57 |
| 28 | 3.510 | 234.34 |
| 30 | 3.513 | 236.57 |
| all | 3.522 | 245.76 |

A complete set of bands would give about the cell's 340 electrons, so 94 are missing, all in transitions above 25.17 eV. One electron's strength at the energy ΔE adds (4π e² ħ²/mV)/ΔE² = 1.09 eV²/ΔE² to the static permittivity. So the permittivity here is too low, by at most 94 × 1.09/25.17² = 0.16, and by less as far as those transitions lie higher.

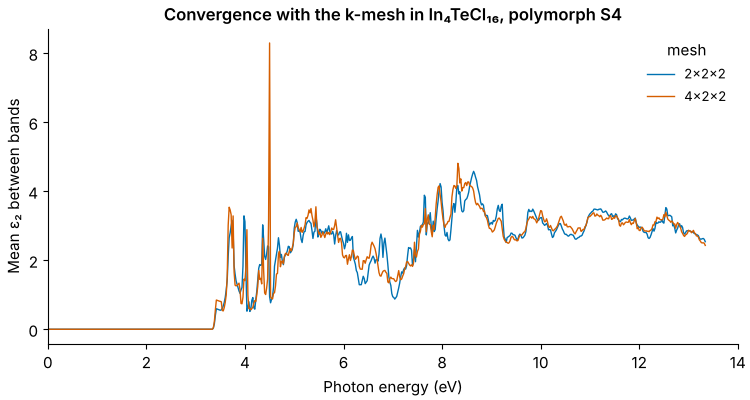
The mean ε₂ of transitions between bands on each k-mesh, as calculated, with no shift and no further smoothing.

#### The gap

The band edges were sought on the finer mesh and in a further run at the held density, at Γ and at the band edges' own points. These are VASP's levels in eV round the gap, where the edges and the least direct gap lie.

```
 k-point     2 :       0.0000    0.5000    0.5000
  band No.  band energies     occupation
    169      -0.2918      2.00000
    170      -0.0265      2.00000
    171       3.3753      0.00000
    172       3.6145      0.00000
 k-point     1 :       0.0000    0.0000    0.5000
  band No.  band energies     occupation
    169      -0.2886      2.00000
    170      -0.0343      2.00000
    171       3.3092      0.00000
    172       3.5377      0.00000
```

So r²SCAN+rVV10 has the valence top at (0, 0.5, 0.5) and the conduction bottom at (0, 0, 0.5), and its gap is 3.3092 − (-0.0265) = 3.336 eV. The least direct gap is 3.344 eV, at (0, 0, 0.5).

A semilocal functional tends to make gaps too narrow, so the levels were calculated again in the hybrid HSE06. A gap needs fewer k-points than a spectrum does. It was run at 500 eV on a 2×2×1 mesh, with the band edges' own points added at no weight where the mesh lacks them. r²SCAN was run first with the same settings and no rVV10, to give the starting orbitals and a gap to compare with.

```
 k-point     5 :       0.0000    0.5000    0.5000
  band No.  band energies     occupation
    169      -0.2943      2.00000
    170      -0.0294      2.00000
    171       3.3795      0.00000
    172       3.6142      0.00000
 k-point     6 :       0.0000    0.0000    0.5000
  band No.  band energies     occupation
    169      -0.2912      2.00000
    170      -0.0368      2.00000
    171       3.3239      0.00000
    172       3.5581      0.00000
```

Its gap is 3.3239 − (-0.0294) = 3.353 eV, and its least direct gap among these few points 3.361 eV. The hybrid then took these settings and cycles.

```
ENCUT = 500
NBANDS = 192
GGA = PE
LHFCALC = True
HFSCREEN = 0.20787
PRECFOCK = Fast
```

```
       N       E                     dE             d eps       ncg     rms          rms(c)
DAV:   1    -0.159689706531E+03   -0.15969E+03   -0.42491E+00  4400   0.224E+01    0.343E+00
DAV:   2    -0.159749164364E+03   -0.59458E-01   -0.47195E-01  4608   0.311E+00    0.351E+00
DAV:   3    -0.159751566754E+03   -0.24024E-02   -0.34708E-02  4520   0.202E+00    0.299E+00
DAV:   4    -0.159750756703E+03    0.81005E-03   -0.19334E-03  1696   0.673E-01    0.225E+00
DAV:   5    -0.159750405612E+03    0.35109E-03   -0.19551E-03  1880   0.538E-01    0.177E+00
DAV:   6    -0.159750234438E+03    0.17117E-03   -0.11788E-03  1544   0.452E-01    0.134E+00
DAV:   7    -0.159750176632E+03    0.57806E-04   -0.10453E-03  1336   0.503E-01
   1 F= -.15975018E+03 E0= -.15975018E+03  d E =-.850340E-11
```

These are its levels at every point that was run.

```
 k-point     1 :       0.0000    0.0000    0.0000
  band No.  band energies     occupation
    169      -0.6934      2.00000
    170      -0.4079      2.00000
    171       3.5687      0.00000
    172       3.6865      0.00000
 k-point     2 :       0.5000    0.0000    0.0000
  band No.  band energies     occupation
    169      -0.6635      2.00000
    170      -0.6512      2.00000
    171       3.7360      0.00000
    172       3.7390      0.00000
 k-point     3 :       0.0000    0.5000    0.0000
  band No.  band energies     occupation
    169      -0.6963      2.00000
    170      -0.3935      2.00000
    171       3.5903      0.00000
    172       3.8492      0.00000
 k-point     4 :       0.5000    0.5000    0.0000
  band No.  band energies     occupation
    169      -0.6636      2.00000
    170      -0.6502      2.00000
    171       3.7268      0.00000
    172       3.7354      0.00000
 k-point     5 :       0.0000    0.5000    0.5000
  band No.  band energies     occupation
    169      -0.6958      2.00000
    170      -0.3912      2.00000
    171       3.5855      0.00000
    172       3.8630      0.00000
 k-point     6 :       0.0000    0.0000    0.5000
  band No.  band energies     occupation
    169      -0.6927      2.00000
    170      -0.3994      2.00000
    171       3.5177      0.00000
    172       3.7816      0.00000
```

The valence top lies at (0, 0.5, 0.5) and the conduction bottom at (0, 0, 0.5), so the gap is 3.5177 − (-0.3912) = 3.909 eV. Among these points the least direct gap is 3.917 eV, at (0, 0, 0.5). At the same settings the hybrid thus changes the gap by +0.556 eV. Those settings, with no rVV10, a lower cutoff and fewer points, take the gap from r²SCAN+rVV10's 3.336 to 3.353 eV, which no error bar here covers. Against the gap of the spectrum's own bands, HSE06's lies 3.9089 − 3.3357 = 0.5732 eV higher. Moving all their empty levels up by that puts their least direct gap at 3.344 + 0.573 = 3.92 eV.

For an error bar both were run again on a 2×1×1 mesh. First r²SCAN, then HSE06:

```
 k-point     3 :       0.0000    0.5000    0.5000
  band No.  band energies     occupation
    169      -0.2961      2.00000
    170      -0.0313      2.00000
    171       3.3776      0.00000
    172       3.6123      0.00000
 k-point     4 :       0.0000    0.0000    0.5000
  band No.  band energies     occupation
    169      -0.2930      2.00000
    170      -0.0386      2.00000
    171       3.3234      0.00000
    172       3.5602      0.00000
```

```
 k-point     3 :       0.0000    0.5000    0.5000
  band No.  band energies     occupation
    169      -0.6966      2.00000
    170      -0.3915      2.00000
    171       3.5830      0.00000
    172       3.8607      0.00000
 k-point     4 :       0.0000    0.0000    0.5000
  band No.  band energies     occupation
    169      -0.6960      2.00000
    170      -0.4023      2.00000
    171       3.5187      0.00000
    172       3.7861      0.00000
```

Here the gaps are 3.3234 − (-0.0313) = 3.355 eV and 3.5187 − (-0.3915) = 3.910 eV, so the hybrid's change is +0.556 eV. HSE06's gaps on the two meshes differ by |3.9089 − 3.9102| = 0.0013 eV.

Heavy atoms' orbitals make up part of the band edges, so r²SCAN was also run with spinors and spin–orbit coupling, self-consistently on a 2×1×1 mesh with the band edges' own points added. Without the coupling it gave edges that are already printed above. These are the edges with it, where each level holds one electron.

```
 k-point     3 :       0.0000    0.5000    0.5000
  band No.  band energies     occupation
    337      -0.2930      1.00000
    338      -0.2930      1.00000
    339      -0.0264      1.00000
    340      -0.0263      1.00000
    341       3.1171      0.00000
    342       3.1173      0.00000
    343       3.4685      0.00000
    344       3.4686      0.00000
 k-point     4 :       0.0000    0.0000    0.5000
  band No.  band energies     occupation
    337      -0.2900      1.00000
    338      -0.2899      1.00000
    339      -0.0337      1.00000
    340      -0.0336      1.00000
    341       3.1057      0.00000
    342       3.1059      0.00000
    343       3.4626      0.00000
    344       3.4627      0.00000
```

The gap goes from 3.3234 − (-0.0313) = 3.355 eV to 3.1057 − (-0.0263) = 3.132 eV, a change of -0.223 eV. Added to HSE06's gap, that gives 3.69 eV. The spectrum below leaves the coupling out.

#### Which transitions are allowed

A transition's oscillator strength along an axis is f = ΔE |r|² / (ħ²/2m), with r the dipole between its two states, read from VASP's file WAVEDER. It is added up over degenerate levels, for one spin. ħ²/2m is 3.810 eV Å². Here and below, physical constants are CODATA's. V1 is the highest filled band and C1 the lowest empty one. Here a transition counts as allowed if f reaches 0.05 along some axis, as forbidden if it stays under 0.001, and as weak in between. These are the lowest at the points of the further run, among those from at most the 11 highest filled bands to at most the 7 lowest empty ones, with r²SCAN+rVV10's own energies.

At (0, 0, 0.5):

| ΔE (eV) | From | To | r² along x, y, z (Å²) | f along x | f along y | f along z | Kind |
| --- | --- | --- | --- | --- | --- | --- | --- |
| 3.344 | V1 (Cl p 74% and Te s 21%) | C1 (Te p 36%, Cl p 28% and In s 25%) | 0.0259, 0.0000, 0.9054 | 0.0227 | 0.0000 | 0.7945 | allowed |
| 3.572 | V1 (Cl p 74% and Te s 21%) | C2 (In s 48%, Cl p 27% and Te p 15%) | 0.0338, 0.0009, 0.0295 | 0.0317 | 0.0008 | 0.0277 | weak |
| 3.598 | V2 (Cl p 75% and Te s 19%) | C1 (Te p 36%, Cl p 28% and In s 25%) | 0.0007, 0.0000, 0.0000 | 0.0007 | 0.0000 | 0.0000 | forbidden |
| 3.648 | V1 (Cl p 74% and Te s 21%) | C3 (Te p 59% and Cl p 32%) | 1.4747, 0.0000, 0.0118 | 1.4121 | 0.0000 | 0.0113 | allowed |
| 3.711 | V1 (Cl p 74% and Te s 21%) | C4 (Te p 47%, Cl p 35% and In s 10%) | 0.0012, 0.1155, 0.0000 | 0.0012 | 0.1125 | 0.0000 | allowed |
| 3.723 | V1 (Cl p 74% and Te s 21%) | C5 (Te p 36%, Cl p 32% and In s 26%) | 0.0005, 0.3908, 0.0003 | 0.0005 | 0.3819 | 0.0003 | allowed |
| 3.826 | V1 (Cl p 74% and Te s 21%) | C6 (In s 57%, Cl p 28% and Te p 10%) | 0.0017, 0.1335, 0.0006 | 0.0018 | 0.1341 | 0.0006 | allowed |
| 3.826 | V2 (Cl p 75% and Te s 19%) | C2 (In s 48%, Cl p 27% and Te p 15%) | 0.0076, 0.0005, 0.0009 | 0.0076 | 0.0006 | 0.0009 | weak |
| 3.837 | V1 (Cl p 74% and Te s 21%) | C7 (In s 59% and Cl p 27%) | 0.0030, 0.0000, 0.0004 | 0.0030 | 0.0000 | 0.0004 | weak |
| 3.902 | V2 (Cl p 75% and Te s 19%) | C3 (Te p 59% and Cl p 32%) | 0.0001, 0.0000, 0.0000 | 0.0001 | 0.0000 | 0.0000 | forbidden |
| 3.966 | V2 (Cl p 75% and Te s 19%) | C4 (Te p 47%, Cl p 35% and In s 10%) | 0.2510, 0.0018, 0.1130 | 0.2613 | 0.0019 | 0.1176 | allowed |
| 3.978 | V2 (Cl p 75% and Te s 19%) | C5 (Te p 36%, Cl p 32% and In s 26%) | 0.0707, 0.0001, 0.0313 | 0.0738 | 0.0001 | 0.0327 | allowed |

At (0, 0.5, 0.5):

| ΔE (eV) | From | To | r² along x, y, z (Å²) | f along x | f along y | f along z | Kind |
| --- | --- | --- | --- | --- | --- | --- | --- |
| 3.402 | V1 (Cl p 74% and Te s 21%) | C1 (Te p 55% and Cl p 33%) | 0.0716, 0.0000, 0.8268 | 0.0640 | 0.0000 | 0.7382 | allowed |
| 3.641 | V1 (Cl p 74% and Te s 21%) | C2 (Te p 59% and Cl p 32%) | 1.4208, 0.0098, 0.0056 | 1.3578 | 0.0094 | 0.0053 | allowed |
| 3.667 | V2 (Cl p 75% and Te s 19%) | C1 (Te p 55% and Cl p 33%) | 0.0000, 0.0000, 0.0001 | 0.0000 | 0.0000 | 0.0001 | forbidden |
| 3.674 | V1 (Cl p 74% and Te s 21%) | C3 (Te p 42%, Cl p 33% and In s 16%) | 0.0082, 0.4058, 0.0001 | 0.0079 | 0.3913 | 0.0001 | allowed |
| 3.698 | V1 (Cl p 74% and Te s 21%) | C4 (Te p 40%, Cl p 33% and In s 20%) | 0.0102, 0.2454, 0.0003 | 0.0099 | 0.2382 | 0.0003 | allowed |
| 3.804 | V1 (Cl p 74% and Te s 21%) | C5 (In s 59% and Cl p 27%) | 0.0014, 0.0002, 0.0000 | 0.0014 | 0.0002 | 0.0000 | weak |
| 3.830 | V1 (Cl p 74% and Te s 21%) | C6 (In s 60% and Cl p 27%) | 0.0693, 0.0049, 0.0038 | 0.0696 | 0.0049 | 0.0038 | allowed |
| 3.906 | V2 (Cl p 75% and Te s 19%) | C2 (Te p 59% and Cl p 32%) | 0.0001, 0.0000, 0.0003 | 0.0001 | 0.0000 | 0.0003 | forbidden |
| 3.915 | V1 (Cl p 74% and Te s 21%) | C7 (In s 56%, Cl p 29% and Te p 11%) | 0.0029, 0.0000, 0.0000 | 0.0030 | 0.0000 | 0.0001 | weak |
| 3.939 | V2 (Cl p 75% and Te s 19%) | C3 (Te p 42%, Cl p 33% and In s 16%) | 0.0879, 0.0001, 0.0697 | 0.0908 | 0.0001 | 0.0720 | allowed |
| 3.963 | V2 (Cl p 75% and Te s 19%) | C4 (Te p 40%, Cl p 33% and In s 20%) | 0.1649, 0.0007, 0.1136 | 0.1715 | 0.0007 | 0.1182 | allowed |
| 4.070 | V2 (Cl p 75% and Te s 19%) | C5 (In s 59% and Cl p 27%) | 0.0765, 0.0101, 0.0001 | 0.0818 | 0.0108 | 0.0001 | allowed |

At Γ:

| ΔE (eV) | From | To | r² along x, y, z (Å²) | f along x | f along y | f along z | Kind |
| --- | --- | --- | --- | --- | --- | --- | --- |
| 3.405 | V1 (Cl p 73% and Te s 21%) | C1 (Te p 54% and Cl p 33%) | 0.0345, 0.0000, 0.8080 | 0.0308 | 0.0000 | 0.7221 | allowed |
| 3.493 | V1 (Cl p 73% and Te s 21%) | C2 (In s 63%, Cl p 22% and Cl s 12%) | 0.0216, 0.0012, 0.0015 | 0.0198 | 0.0011 | 0.0014 | weak |
| 3.649 | V2 (Cl p 75% and Te s 19%) | C1 (Te p 54% and Cl p 33%) | 0.0000, 0.0000, 0.0000 | 0.0000 | 0.0000 | 0.0000 | forbidden |
| 3.661 | V1 (Cl p 73% and Te s 21%) | C3 (Te p 60% and Cl p 32%) | 1.4837, 0.0007, 0.0117 | 1.4258 | 0.0007 | 0.0112 | allowed |
| 3.713 | V1 (Cl p 73% and Te s 21%) | C4 (Te p 41%, Cl p 34% and In s 19%) | 0.0047, 0.0359, 0.0003 | 0.0046 | 0.0350 | 0.0003 | weak |
| 3.738 | V2 (Cl p 75% and Te s 19%) | C2 (In s 63%, Cl p 22% and Cl s 12%) | 0.0009, 0.0130, 0.0000 | 0.0009 | 0.0128 | 0.0000 | weak |
| 3.744 | V1 (Cl p 73% and Te s 21%) | C5 (Te p 45%, Cl p 33% and In s 13%) | 0.0064, 0.5548, 0.0003 | 0.0063 | 0.5452 | 0.0003 | allowed |
| 3.824 | V1 (Cl p 73% and Te s 21%) | C6 (In s 60% and Cl p 28%) | 0.0044, 0.0023, 0.0005 | 0.0044 | 0.0023 | 0.0005 | weak |
| 3.891 | V1 (Cl p 73% and Te s 21%) | C7 (In s 65% and Cl p 27%) | 0.0019, 0.0354, 0.0001 | 0.0020 | 0.0362 | 0.0001 | weak |
| 3.906 | V2 (Cl p 75% and Te s 19%) | C3 (Te p 60% and Cl p 32%) | 0.0000, 0.0004, 0.0005 | 0.0000 | 0.0004 | 0.0005 | forbidden |
| 3.957 | V2 (Cl p 75% and Te s 19%) | C4 (Te p 41%, Cl p 34% and In s 19%) | 0.2532, 0.0002, 0.1616 | 0.2629 | 0.0002 | 0.1678 | allowed |
| 3.988 | V2 (Cl p 75% and Te s 19%) | C5 (Te p 45%, Cl p 33% and In s 13%) | 0.0159, 0.0003, 0.0096 | 0.0167 | 0.0003 | 0.0101 | weak |

The lowest transition, at (0, 0, 0.5), goes from Cl p 74% and Te s 21% to Te p 36%, Cl p 28% and In s 25%. It is allowed, with f = 0.795 along z.

#### The spectrum

These are rows of VASP's imaginary part, every 0.1 eV and then every 0.5, on the 4×2×2 mesh, from just under the gap, before any shift.

```
  frequency dependent IMAGINARY DIELECTRIC FUNCTION (independent particle, no local field effects) density-density
     E(ev)      X         Y         Z        XY        YZ        ZX
    3.100000    0.000000    0.000000    0.000000    0.000000    0.000000    0.000000
    3.200000    0.000000    0.000000    0.000000    0.000000    0.000000    0.000000
    3.300000    0.000000    0.000000    0.000000    0.000000    0.000000    0.000000
    3.400000    0.077155    0.000202    1.500185   -0.001419   -0.004916    0.178165
    3.500000    0.118187    0.003083    2.298702   -0.002168   -0.001856   -0.020216
    3.600000    0.638651    0.678869    1.008564   -0.197119   -0.019548   -0.214435
    3.700000    6.685443    2.210625    1.380462    0.418776   -0.391271    0.834335
    3.800000    1.852957    0.921227    1.073524    0.064246    0.019948   -0.159967
    3.900000    1.872243    0.448610    1.419541    0.005558    0.045760   -0.257750
    4.000000    3.300106    0.340641    0.761548    0.142233    0.065671   -0.108505
    4.100000    0.877362    0.417645    0.495258   -0.008733   -0.000141    0.306112
    4.200000    0.773059    1.050339    0.779624    0.005257   -0.132925    0.506040
    4.300000    1.297850    1.858085    1.181044    0.210176    0.103726    0.764882
    4.400000    1.300907    0.692085    1.126810   -0.192290   -0.067146    0.740189
    4.500000   15.382802    0.648148   20.586537    0.013982    0.053317   16.548903
    4.600000    0.797072    1.008052    1.283327   -0.032908   -0.058946   -0.105061
    4.700000    1.995263    2.195455    2.376890    0.339155    0.422414    0.364560
    4.800000    1.531637    2.463479    2.422107   -0.169161    0.045632    0.149092
    4.900000    1.837366    2.479064    2.282259    0.089075   -0.014969   -0.037861
    5.000000    2.449374    3.099178    2.750252   -0.127745   -0.146316    0.198323
    5.100000    2.832530    3.285096    2.629623    0.200768    0.173489   -0.238994
    5.200000    2.963185    2.851334    2.941661   -0.008209   -0.087091   -0.080596
    5.300000    3.578836    3.522171    3.165757   -0.122876   -0.060132   -0.175374
    5.400000    3.123179    2.854444    2.811423   -0.238059    0.131705   -0.216321
    5.500000    2.535375    2.315110    2.459032   -0.038207    0.140469   -0.104701
    5.600000    3.331377    2.381664    2.550001   -0.060701   -0.006203    0.093529
    5.700000    3.342274    2.399761    2.838070    0.014194    0.157261    0.576114
    5.800000    2.716375    2.550356    3.349487   -0.048668   -0.041292    0.581595
    5.900000    2.206409    2.762806    2.590640   -0.129799   -0.110476    0.167996
    6.000000    1.841790    2.282201    2.189038    0.064676    0.060325    0.129481
    6.100000    2.161036    1.637749    2.215495    0.157941   -0.008327    0.087330
    6.200000    2.544143    1.633675    2.655869    0.027556   -0.225193   -0.196200
    6.300000    2.027501    1.765590    2.635584    0.010998    0.090108   -0.029236
    6.400000    1.854173    2.221290    1.801031   -0.111874   -0.093593    0.341007
    6.500000    2.491381    2.056915    1.526156   -0.208464    0.028840    0.135859
    6.600000    2.650154    3.100328    1.625964    0.254731    0.058955   -0.152928
    6.700000    2.124284    2.419046    1.008267    0.048900   -0.071261   -0.053428
    6.800000    2.184286    1.987435    0.889534   -0.067750    0.033611   -0.000469
    6.900000    1.860331    1.496101    0.636306    0.008071    0.022922    0.195733
    7.000000    2.044764    1.848639    0.502138    0.096843    0.021076   -0.095769
    7.100000    1.953724    2.225069    0.530906    0.031511   -0.121345   -0.149682
    7.200000    1.760053    2.290304    0.596474    0.114731   -0.120214   -0.069868
    7.300000    2.667071    2.357595    0.851010    0.027115    0.079601    0.140637
    7.400000    2.440795    2.115638    1.230830    0.194926   -0.096715   -0.220007
    7.500000    2.928652    2.541803    1.513441    0.115919   -0.147761    0.001412
    7.600000    2.813462    2.487951    3.581516    0.260724    0.001112   -0.229319
    7.700000    3.215281    2.765538    3.894897   -0.084599   -0.085962    0.245032
    7.800000    2.365486    3.209939    1.912935    0.084615    0.051865   -0.043637
    7.900000    4.685627    4.705659    2.369780    0.025404    0.026424   -0.105864
    8.000000    4.453599    4.070326    1.678805   -0.271875   -0.070431   -0.083727
    8.100000    3.113774    3.588646    2.297234    0.143114    0.018478   -0.305793
    8.200000    3.402742    5.265617    3.098922    0.091966    0.008173   -0.566065
    8.300000    3.548041    5.615284    3.293284   -0.266095    0.264596   -0.498286
    8.400000    3.865164    3.979356    3.925402    0.028627    0.046320   -0.330778
    8.500000    4.321840    3.719951    4.409188   -0.066950    0.011226   -0.490258
    8.600000    4.364411    3.549477    4.578256    0.065650    0.149826   -0.114531
    8.700000    3.903664    3.170815    3.698815   -0.081528   -0.020955   -0.135487
    8.800000    3.197273    3.236901    4.072729    0.156657   -0.053312   -0.273255
    8.900000    2.890865    3.015584    3.830971   -0.047775    0.012461   -0.190389
    9.000000    2.520668    2.513658    3.619586    0.092844   -0.071410    0.157382
    9.100000    2.606583    2.794231    3.845913   -0.010072   -0.131041    0.120562
    9.200000    2.648218    2.755492    4.004884   -0.183021   -0.136040    0.458888
    9.300000    2.088940    2.322321    3.139417    0.036694    0.132367    0.384379
    9.400000    2.408943    2.356596    3.226634    0.111969    0.090954    0.188483
    9.500000    2.529750    2.249861    3.000414    0.048703    0.007172   -0.001541
    9.600000    2.593225    2.277182    3.321360    0.102923    0.027324    0.077233
    9.700000    2.797100    2.376218    3.530237   -0.147334   -0.132080    0.115865
    9.800000    2.960527    2.493696    4.312236   -0.055961    0.042159   -0.091046
    9.900000    2.737055    2.961731    3.817446   -0.005814    0.040053   -0.090249
   10.000000    3.040966    3.024478    4.316875    0.032897   -0.150248   -0.150838
   10.100000    3.143329    2.783579    3.408707    0.105493    0.039156    0.235890
   10.200000    2.997449    2.829227    3.272428   -0.001753   -0.002836    0.126587
   10.300000    2.832551    3.182115    2.762039   -0.058387   -0.091146   -0.052901
   10.400000    3.170200    3.772738    2.791761   -0.031714   -0.009676    0.006176
   10.500000    3.064627    3.215756    2.732301    0.035426    0.123347   -0.102868
   10.600000    3.010246    3.025323    2.970520   -0.066527    0.047919   -0.035052
   10.700000    2.688494    2.844295    2.772595    0.008883    0.002139   -0.070485
   10.800000    3.101842    2.848740    2.875777   -0.090219   -0.013900   -0.176026
   10.900000    3.007720    3.072832    2.899246   -0.047101   -0.072251   -0.002704
   11.000000    3.225159    3.255199    3.285114    0.093281    0.033758    0.001179
   11.100000    3.253370    3.319794    3.258767   -0.059845   -0.025410    0.050070
   11.200000    3.123663    3.367437    3.234628   -0.021764   -0.030492   -0.026918
   11.300000    3.072142    3.316510    3.103436   -0.027795   -0.078823   -0.023657
   11.400000    3.244822    3.147762    3.539793    0.103760   -0.038189   -0.088582
   11.500000    3.131383    3.207965    3.190967    0.076104   -0.085603   -0.127183
   11.600000    2.959401    3.024341    3.018527    0.083627    0.040796   -0.116362
   11.700000    2.848505    3.122608    3.217682   -0.062492   -0.039836   -0.197383
   11.800000    3.361295    3.103579    3.118776   -0.009534    0.015129   -0.250944
   11.900000    3.115125    3.163318    3.193548    0.016875    0.096948   -0.134317
   12.000000    2.826777    2.877865    2.859414   -0.122096   -0.004448    0.004871
   12.100000    2.852104    2.752952    2.992708    0.037744    0.011375    0.021819
   12.200000    2.729640    2.616870    3.075030   -0.059233   -0.057817   -0.043098
   12.300000    2.878649    2.838293    3.247894    0.034750    0.119539    0.013983
   12.400000    3.266863    3.294847    3.234866    0.046049    0.112528    0.080716
   12.500000    3.479733    3.334337    3.393158   -0.164157    0.011865    0.164033
   12.600000    3.216574    3.166045    3.090192    0.081588    0.032985   -0.050465
   12.700000    3.079318    3.100291    2.997208   -0.010562   -0.075061    0.097230
   12.800000    3.027734    3.222521    2.929340    0.000357   -0.038869    0.111050
   12.900000    2.732120    2.780381    2.701179    0.027699   -0.137803    0.064982
   13.000000    3.187004    2.893776    2.558771    0.006680    0.055767    0.090584
   13.100000    3.050899    3.014275    2.555533   -0.122525   -0.013296    0.044429
   13.200000    2.685303    2.703578    2.649392   -0.063616    0.078846   -0.015012
   13.300000    2.506525    2.401918    2.632131   -0.035278    0.008607   -0.107429
   13.500000    2.338524    2.318678    2.545215   -0.015045    0.013302    0.043044
   14.000000    1.892312    2.074598    1.974788   -0.005929    0.012772   -0.056334
   14.500000    1.440153    1.448068    1.389168   -0.010086   -0.031306   -0.027077
   15.000000    1.402520    1.350153    1.331653    0.044730   -0.007367    0.022126
   15.500000    1.239233    1.138572    1.183421    0.012104    0.021809    0.061505
   16.000000    1.000373    1.013846    1.099194    0.056641   -0.029050   -0.022549
   16.500000    0.975770    1.005525    0.995814   -0.024148    0.021506    0.048879
   17.000000    0.909848    0.997919    0.891739   -0.007809    0.001153    0.035883
   17.500000    0.843133    0.873508    0.770759   -0.004182   -0.008972   -0.011425
   18.000000    0.695014    0.762068    0.719854    0.002314    0.010462    0.010470
   18.500000    0.698255    0.707219    0.667289   -0.001046    0.009395   -0.009648
   19.000000    0.621566    0.624905    0.642465   -0.003355    0.006133   -0.015597
   19.500000    0.513540    0.502825    0.626788    0.007362    0.011585   -0.018771
   20.000000    0.488198    0.491015    0.482254   -0.000167   -0.013139   -0.019856
   20.500000    0.463793    0.484508    0.492124   -0.001058   -0.009947   -0.000885
   21.000000    0.489445    0.475062    0.500552   -0.001510   -0.001251    0.012032
   21.500000    0.554023    0.520415    0.519845    0.008835   -0.015994   -0.006319
   22.000000    0.497636    0.477612    0.408584   -0.024277   -0.014495   -0.004072
   22.500000    0.423693    0.397790    0.365384    0.014430    0.001407   -0.010553
   23.000000    0.313321    0.300560    0.348835   -0.004878   -0.000982   -0.003883
   23.500000    0.257041    0.250558    0.296062    0.005463    0.005885    0.001753
   24.000000    0.221989    0.217457    0.234449   -0.000295   -0.004234   -0.004136
```

Every transition under 30 eV was moved up by the 0.573 eV that brings the gap to HSE06's, with its dipole kept, and ε₁ was found again. That takes the mean static permittivity from 3.53 to 3.35, with principal values from 3.29 to 3.45.

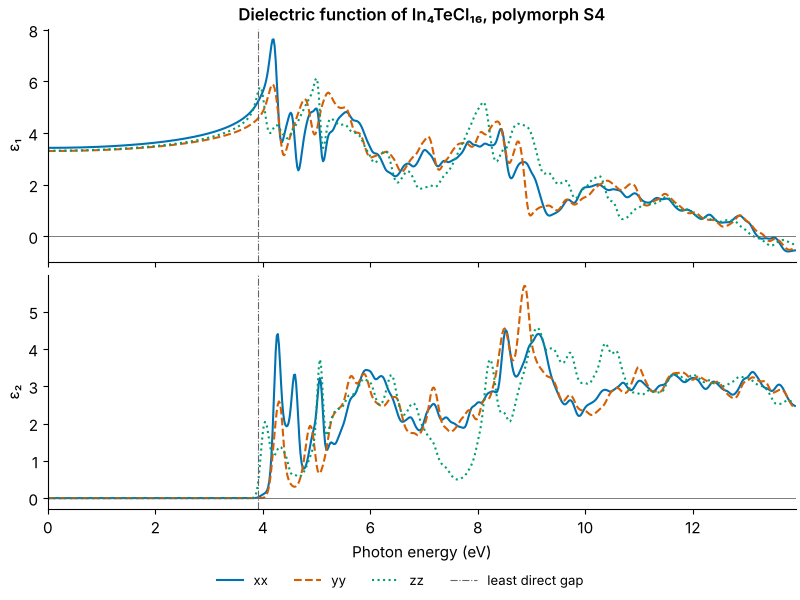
The real (top) and imaginary (bottom) diagonal parts of the dielectric tensor from independent transitions in r²SCAN+rVV10, moved up by 0.57 eV to HSE06's gap, smoothed by 0.05 eV.

The table gives the tensor that results, in the axes above, each value as a mean over 0.02 eV. The complex index is n + ik = √ε, the absorption coefficient is α = 4πk/λ, and the reflectance face on is |(√ε − 1)/(√ε + 1)|². In the table n, k and α are those of the mean of the tensor's diagonal, and R is the mean over its three principal polarisations.

| Energy (eV) | ε₁ xx | ε₁ yy | ε₁ zz | ε₁ xy | ε₁ xz | ε₁ yz | ε₂ xx | ε₂ yy | ε₂ zz | ε₂ xy | ε₂ xz | ε₂ yz | n | k | α (1/µm) | R (%) |
| --- | --- | --- | --- | --- | --- | --- | --- | --- | --- | --- | --- | --- | --- | --- | --- | --- |
| 0.0 | 3.43 | 3.31 | 3.32 | 0.00 | 0.06 | 0.00 | 0.00 | 0.00 | 0.00 | 0.00 | 0.00 | 0.00 | 1.831 | 0.000 | 0.00 | 8.6 |
| 0.5 | 3.44 | 3.32 | 3.33 | 0.00 | 0.06 | 0.00 | 0.00 | 0.00 | 0.00 | 0.00 | 0.00 | 0.00 | 1.833 | 0.000 | 0.00 | 8.6 |
| 1.0 | 3.47 | 3.34 | 3.36 | 0.00 | 0.06 | 0.00 | 0.00 | 0.00 | 0.00 | 0.00 | 0.00 | 0.00 | 1.842 | 0.000 | 0.00 | 8.8 |
| 1.5 | 3.53 | 3.39 | 3.41 | 0.00 | 0.07 | 0.00 | 0.00 | 0.00 | 0.00 | 0.00 | 0.00 | 0.00 | 1.857 | 0.000 | 0.00 | 9.0 |
| 2.0 | 3.63 | 3.47 | 3.50 | 0.00 | 0.07 | 0.00 | 0.00 | 0.00 | 0.00 | 0.00 | 0.00 | 0.00 | 1.880 | 0.000 | 0.00 | 9.3 |
| 2.5 | 3.77 | 3.59 | 3.63 | 0.00 | 0.08 | 0.00 | 0.00 | 0.00 | 0.00 | 0.00 | 0.00 | 0.00 | 1.913 | 0.000 | 0.00 | 9.8 |
| 3.0 | 3.99 | 3.76 | 3.83 | 0.00 | 0.10 | 0.00 | 0.00 | 0.00 | 0.00 | 0.00 | 0.00 | 0.00 | 1.965 | 0.000 | 0.00 | 10.6 |
| 3.1 | 4.05 | 3.80 | 3.88 | 0.00 | 0.10 | 0.00 | 0.00 | 0.00 | 0.00 | 0.00 | 0.00 | 0.00 | 1.978 | 0.000 | 0.00 | 10.8 |
| 3.2 | 4.12 | 3.85 | 3.94 | 0.00 | 0.11 | 0.00 | 0.00 | 0.00 | 0.00 | 0.00 | 0.00 | 0.00 | 1.993 | 0.000 | 0.00 | 11.0 |
| 3.3 | 4.20 | 3.91 | 4.01 | 0.00 | 0.12 | 0.00 | 0.00 | 0.00 | 0.00 | 0.00 | 0.00 | 0.00 | 2.010 | 0.000 | 0.00 | 11.3 |
| 3.4 | 4.29 | 3.97 | 4.10 | 0.00 | 0.12 | 0.00 | 0.00 | 0.00 | 0.00 | 0.00 | 0.00 | 0.00 | 2.029 | 0.000 | 0.00 | 11.5 |
| 3.5 | 4.39 | 4.04 | 4.20 | 0.00 | 0.13 | 0.00 | 0.00 | 0.00 | 0.00 | 0.00 | 0.00 | 0.00 | 2.052 | 0.000 | 0.00 | 11.9 |
| 3.6 | 4.51 | 4.13 | 4.33 | 0.00 | 0.14 | 0.00 | 0.00 | 0.00 | 0.00 | 0.00 | 0.00 | 0.00 | 2.079 | 0.000 | 0.00 | 12.3 |
| 3.7 | 4.67 | 4.23 | 4.50 | 0.00 | 0.16 | 0.00 | 0.00 | 0.00 | 0.00 | 0.00 | 0.00 | 0.00 | 2.114 | 0.000 | 0.00 | 12.8 |
| 3.8 | 4.87 | 4.36 | 4.78 | -0.01 | 0.18 | 0.00 | 0.00 | 0.00 | 0.00 | 0.00 | 0.00 | 0.00 | 2.160 | 0.000 | 0.00 | 13.5 |
| 3.9 | 5.16 | 4.53 | 5.42 | -0.01 | 0.23 | 0.00 | 0.00 | 0.00 | 0.00 | 0.00 | 0.00 | 0.00 | 2.244 | 0.000 | 0.00 | 14.7 |
| 4.0 | 5.57 | 4.80 | 5.68 | -0.02 | 0.14 | 0.00 | 0.13 | 0.00 | 2.40 | 0.00 | 0.25 | -0.01 | 2.319 | 0.182 | 7.37 | 16.5 |
| 4.1 | 6.30 | 5.39 | 3.60 | -0.07 | 0.03 | -0.01 | 0.15 | 0.07 | 1.91 | -0.02 | -0.14 | 0.00 | 2.263 | 0.157 | 6.53 | 15.7 |
| 4.2 | 8.75 | 6.43 | 4.25 | 0.06 | 0.62 | -0.07 | 1.23 | 1.32 | 0.97 | -0.36 | -0.17 | -0.04 | 2.555 | 0.230 | 9.78 | 19.0 |
| 4.3 | 2.42 | 5.15 | 4.31 | -0.24 | -0.35 | 0.64 | 5.14 | 2.45 | 1.39 | 0.42 | 0.64 | -0.52 | 2.113 | 0.708 | 30.87 | 19.1 |
| 4.4 | 4.16 | 3.08 | 4.02 | 0.05 | 0.16 | -0.13 | 1.88 | 0.76 | 1.14 | 0.05 | -0.18 | 0.02 | 1.964 | 0.321 | 14.33 | 11.6 |
| 4.5 | 4.71 | 3.83 | 3.62 | 0.02 | 0.49 | -0.06 | 1.63 | 0.37 | 0.23 | 0.02 | 0.27 | -0.01 | 2.022 | 0.184 | 8.40 | 11.8 |
| 4.6 | 4.35 | 4.38 | 4.23 | -0.10 | 0.53 | -0.05 | 5.50 | 0.23 | 0.76 | -0.14 | -0.23 | -0.02 | 2.140 | 0.505 | 23.56 | 16.8 |
| 4.7 | 2.95 | 5.03 | 4.70 | 0.06 | 0.73 | -0.04 | 0.75 | 0.42 | 0.56 | 0.02 | 0.36 | 0.00 | 2.060 | 0.140 | 6.66 | 12.0 |
| 4.8 | 4.27 | 5.57 | 5.07 | 0.08 | 0.65 | 0.10 | 0.73 | 1.19 | 0.70 | 0.12 | 0.43 | 0.02 | 2.238 | 0.194 | 9.46 | 14.8 |
| 4.9 | 5.07 | 4.54 | 5.41 | -0.22 | 0.70 | -0.05 | 1.32 | 1.90 | 1.04 | 0.10 | 0.62 | 0.09 | 2.260 | 0.315 | 15.62 | 15.8 |
| 5.0 | 5.17 | 3.95 | 6.46 | 0.00 | 1.04 | -0.07 | 1.42 | 0.43 | 1.36 | -0.18 | 0.84 | -0.06 | 2.291 | 0.233 | 11.83 | 15.5 |
| 5.1 | 0.06 | 5.11 | -0.34 | 0.10 | -4.82 | -0.04 | 1.26 | 0.78 | 0.73 | 0.05 | -0.15 | -0.15 | 1.317 | 0.350 | 18.11 | 39.3 |
| 5.2 | 4.15 | 5.72 | 4.58 | 0.04 | -0.72 | 0.04 | 1.09 | 1.28 | 1.75 | -0.06 | 0.14 | -0.03 | 2.216 | 0.310 | 16.33 | 15.1 |
| 5.3 | 3.76 | 5.19 | 4.57 | -0.13 | -0.52 | -0.10 | 1.28 | 2.08 | 2.22 | 0.05 | 0.12 | -0.08 | 2.166 | 0.430 | 23.08 | 15.0 |
| 5.4 | 4.58 | 4.96 | 4.35 | 0.09 | -0.56 | -0.08 | 1.65 | 2.37 | 2.56 | -0.10 | 0.18 | 0.03 | 2.208 | 0.497 | 27.23 | 16.3 |
| 5.5 | 4.72 | 4.92 | 4.33 | 0.02 | -0.40 | 0.01 | 1.99 | 2.49 | 2.46 | 0.14 | 0.01 | 0.01 | 2.220 | 0.521 | 29.04 | 16.6 |
| 5.6 | 4.84 | 4.84 | 4.15 | 0.11 | -0.52 | 0.08 | 2.66 | 3.32 | 2.90 | -0.06 | 0.10 | -0.04 | 2.246 | 0.659 | 37.39 | 18.2 |
| 5.7 | 4.43 | 3.94 | 4.13 | -0.09 | -0.24 | -0.02 | 2.62 | 3.22 | 2.78 | 0.07 | -0.08 | 0.17 | 2.148 | 0.669 | 38.62 | 17.1 |
| 5.8 | 4.47 | 4.12 | 4.01 | -0.11 | -0.11 | -0.02 | 3.16 | 3.21 | 2.93 | -0.10 | 0.06 | -0.12 | 2.169 | 0.714 | 41.98 | 17.8 |
| 5.9 | 3.84 | 3.52 | 3.45 | -0.09 | -0.30 | 0.07 | 3.60 | 3.43 | 3.22 | -0.07 | -0.16 | -0.10 | 2.069 | 0.825 | 49.36 | 18.1 |
| 6.0 | 3.70 | 3.04 | 3.31 | 0.20 | -0.21 | -0.03 | 3.60 | 2.82 | 3.37 | -0.06 | -0.56 | 0.01 | 2.004 | 0.814 | 49.49 | 17.1 |
| 6.1 | 3.24 | 3.15 | 2.77 | -0.09 | 0.32 | -0.01 | 3.15 | 2.48 | 2.64 | 0.02 | -0.34 | 0.03 | 1.893 | 0.728 | 45.03 | 15.0 |
| 6.2 | 3.02 | 3.26 | 3.13 | 0.14 | 0.28 | 0.00 | 3.19 | 2.49 | 2.39 | 0.01 | 0.03 | 0.00 | 1.906 | 0.706 | 44.37 | 14.8 |
| 6.3 | 2.43 | 3.39 | 3.41 | 0.00 | 0.29 | -0.07 | 2.96 | 2.49 | 2.85 | 0.02 | 0.58 | 0.19 | 1.899 | 0.729 | 46.54 | 15.0 |
| 6.4 | 2.47 | 3.14 | 2.81 | -0.12 | -0.14 | -0.07 | 2.90 | 2.73 | 3.56 | -0.22 | 0.55 | -0.08 | 1.866 | 0.821 | 53.23 | 16.1 |
| 6.5 | 2.40 | 2.80 | 2.12 | 0.22 | -0.34 | 0.15 | 2.34 | 2.88 | 2.67 | 0.04 | 0.22 | 0.03 | 1.736 | 0.758 | 49.93 | 14.1 |
| 6.6 | 2.81 | 2.48 | 2.34 | 0.01 | -0.31 | -0.09 | 1.99 | 2.06 | 2.22 | 0.14 | 0.25 | 0.05 | 1.709 | 0.612 | 40.93 | 11.6 |
| 6.7 | 2.79 | 2.82 | 2.59 | 0.01 | -0.52 | -0.09 | 2.04 | 1.89 | 2.38 | 0.04 | -0.11 | 0.09 | 1.759 | 0.598 | 40.61 | 11.8 |
| 6.8 | 2.46 | 3.16 | 2.19 | -0.05 | -0.13 | 0.15 | 2.03 | 1.73 | 2.53 | -0.02 | -0.08 | -0.04 | 1.724 | 0.608 | 41.93 | 11.8 |
| 6.9 | 2.85 | 3.26 | 1.67 | -0.12 | -0.16 | -0.03 | 1.84 | 1.43 | 2.11 | -0.04 | -0.12 | 0.03 | 1.695 | 0.530 | 37.03 | 10.8 |
| 7.0 | 3.48 | 3.44 | 1.96 | -0.06 | -0.18 | 0.11 | 1.99 | 1.94 | 1.95 | -0.20 | 0.26 | 0.00 | 1.805 | 0.544 | 38.57 | 11.9 |
| 7.1 | 3.11 | 4.15 | 2.03 | 0.33 | -0.35 | 0.01 | 2.22 | 2.58 | 1.51 | -0.09 | 0.01 | 0.07 | 1.849 | 0.569 | 40.95 | 12.3 |
| 7.2 | 2.83 | 2.91 | 1.82 | -0.05 | -0.13 | -0.13 | 2.66 | 3.05 | 1.44 | 0.17 | -0.06 | -0.06 | 1.730 | 0.689 | 50.26 | 12.5 |
| 7.3 | 2.72 | 2.42 | 2.12 | -0.07 | -0.13 | 0.05 | 1.94 | 1.98 | 0.92 | 0.10 | -0.05 | -0.06 | 1.632 | 0.493 | 36.50 | 9.0 |
| 7.4 | 3.00 | 2.93 | 2.43 | -0.08 | -0.06 | 0.01 | 2.30 | 1.95 | 0.85 | -0.10 | 0.04 | 0.02 | 1.739 | 0.489 | 36.68 | 10.2 |
| 7.5 | 2.99 | 3.33 | 2.66 | 0.11 | -0.28 | -0.01 | 1.91 | 1.66 | 0.59 | 0.10 | 0.19 | 0.01 | 1.774 | 0.391 | 29.71 | 9.7 |
| 7.6 | 2.93 | 3.49 | 3.08 | -0.11 | -0.31 | -0.05 | 1.97 | 1.88 | 0.48 | 0.01 | -0.19 | 0.02 | 1.822 | 0.396 | 30.54 | 10.5 |
| 7.7 | 3.18 | 3.46 | 3.52 | -0.03 | -0.02 | 0.01 | 2.04 | 2.32 | 0.55 | -0.09 | -0.08 | -0.10 | 1.891 | 0.434 | 33.84 | 11.9 |
| 7.8 | 3.78 | 3.68 | 4.01 | -0.07 | -0.04 | 0.12 | 1.87 | 2.43 | 0.66 | 0.02 | -0.05 | -0.06 | 1.999 | 0.413 | 32.69 | 13.1 |
| 7.9 | 3.40 | 3.39 | 4.43 | -0.01 | -0.16 | 0.03 | 2.51 | 2.27 | 0.91 | 0.01 | 0.12 | 0.13 | 1.991 | 0.477 | 38.15 | 13.8 |
| 8.0 | 3.78 | 3.90 | 5.09 | -0.17 | -0.06 | -0.08 | 2.86 | 1.85 | 1.65 | -0.18 | -0.09 | -0.03 | 2.123 | 0.500 | 40.51 | 15.4 |
| 8.1 | 3.63 | 4.10 | 5.59 | 0.20 | -0.28 | 0.14 | 2.40 | 2.80 | 2.20 | 0.01 | 0.17 | 0.05 | 2.182 | 0.566 | 46.45 | 16.6 |
| 8.2 | 3.45 | 4.12 | 4.54 | -0.22 | -0.28 | 0.02 | 2.86 | 2.40 | 3.86 | 0.14 | -0.25 | -0.13 | 2.133 | 0.713 | 59.25 | 17.3 |
| 8.3 | 3.49 | 4.47 | 2.69 | 0.03 | -0.18 | -0.01 | 2.96 | 3.16 | 3.55 | -0.11 | 0.18 | -0.19 | 2.042 | 0.789 | 66.39 | 17.6 |
| 8.4 | 4.20 | 4.74 | 2.83 | -0.07 | -0.41 | 0.04 | 2.67 | 3.83 | 2.42 | 0.07 | 0.08 | 0.10 | 2.104 | 0.707 | 60.21 | 16.9 |
| 8.5 | 3.56 | 3.49 | 3.40 | -0.06 | -0.27 | -0.04 | 5.04 | 4.79 | 2.56 | 0.05 | -0.05 | 0.03 | 2.108 | 0.980 | 84.40 | 20.5 |
| 8.6 | 1.92 | 2.60 | 3.91 | 0.13 | -0.48 | 0.00 | 3.86 | 3.65 | 1.88 | -0.22 | -0.23 | -0.11 | 1.872 | 0.835 | 72.83 | 17.3 |
| 8.7 | 2.57 | 3.37 | 4.39 | 0.00 | -0.35 | 0.01 | 3.14 | 3.68 | 2.56 | 0.10 | -0.35 | 0.07 | 2.012 | 0.777 | 68.48 | 17.1 |
| 8.8 | 2.93 | 3.56 | 4.29 | -0.17 | -0.29 | 0.14 | 3.46 | 5.59 | 3.21 | 0.02 | -0.62 | 0.08 | 2.125 | 0.962 | 85.76 | 20.4 |
| 8.9 | 2.93 | 1.63 | 4.29 | 0.27 | -0.02 | -0.31 | 3.73 | 6.74 | 3.82 | 0.08 | -0.74 | -0.10 | 2.067 | 1.151 | 103.86 | 23.4 |
| 9.0 | 2.40 | 0.96 | 4.04 | -0.12 | 0.00 | 0.00 | 3.92 | 3.94 | 4.45 | -0.09 | -0.58 | 0.04 | 1.905 | 1.077 | 98.29 | 21.5 |
| 9.1 | 2.08 | 1.02 | 3.24 | 0.10 | 0.34 | 0.07 | 4.53 | 3.60 | 4.68 | 0.01 | -0.58 | 0.07 | 1.854 | 1.151 | 106.17 | 22.2 |
| 9.2 | 1.31 | 1.13 | 2.32 | -0.06 | 0.24 | -0.07 | 4.35 | 3.49 | 4.36 | -0.05 | -0.17 | 0.19 | 1.725 | 1.178 | 109.88 | 21.9 |
| 9.3 | 0.70 | 1.24 | 2.64 | 0.10 | 0.20 | -0.09 | 3.66 | 3.27 | 3.97 | -0.06 | -0.06 | -0.02 | 1.654 | 1.098 | 103.53 | 20.5 |
| 9.4 | 0.86 | 1.09 | 2.28 | 0.00 | 0.22 | -0.06 | 3.15 | 3.24 | 4.03 | 0.16 | -0.27 | -0.01 | 1.605 | 1.081 | 102.99 | 19.6 |
| 9.5 | 0.95 | 0.92 | 1.93 | -0.01 | 0.46 | -0.05 | 2.76 | 2.81 | 3.76 | -0.04 | -0.11 | -0.05 | 1.521 | 1.023 | 98.48 | 18.1 |
| 9.6 | 1.20 | 1.40 | 2.14 | -0.07 | 0.27 | -0.01 | 2.43 | 2.49 | 3.56 | 0.07 | 0.04 | -0.02 | 1.552 | 0.911 | 88.61 | 15.5 |
| 9.7 | 1.50 | 1.42 | 2.10 | -0.12 | 0.31 | -0.01 | 2.69 | 2.82 | 4.00 | -0.07 | 0.13 | -0.16 | 1.621 | 0.977 | 96.05 | 17.1 |
| 9.8 | 1.16 | 1.13 | 1.21 | 0.09 | 0.13 | 0.18 | 2.42 | 2.62 | 3.46 | -0.16 | 0.39 | -0.09 | 1.455 | 0.975 | 96.82 | 16.4 |
| 9.9 | 1.71 | 1.40 | 1.66 | 0.09 | -0.13 | 0.07 | 2.12 | 2.40 | 3.00 | 0.08 | 0.28 | 0.18 | 1.510 | 0.830 | 83.33 | 13.6 |
| 10.0 | 1.91 | 1.54 | 1.82 | -0.01 | -0.20 | -0.05 | 2.51 | 2.40 | 3.14 | 0.10 | 0.13 | 0.10 | 1.576 | 0.852 | 86.33 | 14.4 |
| 10.1 | 1.91 | 1.65 | 2.17 | -0.04 | -0.13 | -0.05 | 2.52 | 2.16 | 3.02 | 0.03 | -0.09 | 0.01 | 1.599 | 0.802 | 82.13 | 13.5 |
| 10.2 | 2.02 | 1.91 | 2.23 | -0.13 | 0.03 | -0.09 | 2.59 | 2.28 | 3.38 | 0.09 | 0.14 | 0.03 | 1.656 | 0.830 | 85.80 | 14.4 |
| 10.3 | 1.99 | 2.02 | 2.50 | -0.08 | -0.23 | 0.05 | 2.94 | 2.43 | 3.92 | -0.20 | 0.05 | -0.06 | 1.724 | 0.898 | 93.71 | 16.0 |
| 10.4 | 1.78 | 2.22 | 1.50 | 0.07 | -0.12 | 0.03 | 2.95 | 2.61 | 4.15 | -0.06 | -0.19 | 0.06 | 1.667 | 0.971 | 102.37 | 17.3 |
| 10.5 | 1.89 | 2.00 | 1.39 | 0.06 | 0.01 | -0.14 | 2.81 | 2.85 | 3.65 | -0.01 | -0.08 | -0.07 | 1.632 | 0.951 | 101.21 | 16.7 |
| 10.6 | 1.72 | 1.85 | 0.78 | 0.02 | 0.17 | 0.08 | 2.94 | 3.06 | 4.14 | 0.07 | -0.10 | -0.13 | 1.601 | 1.056 | 113.42 | 18.9 |
| 10.7 | 1.64 | 1.79 | 0.64 | -0.05 | -0.05 | -0.04 | 3.30 | 2.86 | 3.35 | 0.10 | 0.27 | 0.03 | 1.550 | 1.023 | 110.92 | 18.2 |
| 10.8 | 1.46 | 2.00 | 0.66 | -0.08 | -0.13 | 0.01 | 2.93 | 2.82 | 2.98 | -0.06 | 0.14 | 0.01 | 1.516 | 0.960 | 105.11 | 16.9 |
| 10.9 | 1.72 | 2.00 | 1.09 | 0.05 | -0.05 | 0.01 | 2.88 | 3.19 | 2.83 | 0.00 | -0.04 | -0.08 | 1.578 | 0.940 | 103.82 | 16.4 |
| 11.0 | 1.53 | 1.45 | 1.10 | 0.01 | -0.14 | 0.12 | 3.23 | 3.75 | 2.77 | -0.04 | -0.06 | 0.07 | 1.563 | 1.040 | 115.96 | 18.3 |
| 11.1 | 1.32 | 1.19 | 1.28 | -0.04 | -0.01 | -0.05 | 3.07 | 3.21 | 2.79 | 0.06 | -0.05 | 0.07 | 1.507 | 1.003 | 112.88 | 17.3 |
| 11.2 | 1.29 | 1.16 | 1.25 | 0.00 | -0.09 | -0.12 | 2.93 | 2.88 | 2.98 | -0.08 | -0.09 | -0.03 | 1.486 | 0.986 | 111.96 | 16.9 |
| 11.3 | 1.57 | 1.43 | 1.32 | -0.04 | -0.09 | -0.01 | 2.88 | 2.88 | 2.78 | -0.01 | -0.11 | 0.02 | 1.521 | 0.935 | 107.12 | 15.9 |
| 11.4 | 1.42 | 1.47 | 1.33 | -0.01 | 0.05 | -0.05 | 3.02 | 2.76 | 2.75 | -0.10 | -0.16 | -0.05 | 1.514 | 0.939 | 108.54 | 15.9 |
| 11.5 | 1.50 | 1.73 | 1.61 | 0.14 | 0.07 | 0.02 | 3.02 | 3.14 | 2.97 | 0.04 | 0.05 | -0.04 | 1.590 | 0.957 | 111.51 | 16.6 |
| 11.6 | 1.39 | 1.48 | 1.34 | -0.05 | 0.04 | 0.03 | 3.36 | 3.27 | 3.29 | 0.03 | 0.06 | 0.10 | 1.580 | 1.047 | 123.08 | 18.5 |
| 11.7 | 1.12 | 1.25 | 1.19 | 0.03 | -0.10 | -0.08 | 3.25 | 3.36 | 3.31 | -0.05 | 0.01 | -0.09 | 1.533 | 1.078 | 127.87 | 19.1 |
| 11.8 | 0.96 | 1.11 | 0.96 | 0.05 | -0.07 | -0.02 | 3.14 | 3.43 | 3.29 | -0.01 | -0.02 | -0.04 | 1.491 | 1.102 | 131.81 | 19.6 |
| 11.9 | 1.08 | 0.89 | 1.09 | 0.11 | -0.12 | 0.05 | 3.16 | 3.31 | 3.15 | 0.00 | -0.02 | -0.07 | 1.481 | 1.083 | 130.59 | 19.2 |
| 12.0 | 0.88 | 0.91 | 0.83 | 0.01 | -0.11 | 0.03 | 3.27 | 3.11 | 3.39 | 0.12 | -0.05 | -0.04 | 1.457 | 1.117 | 135.89 | 20.0 |
| 12.1 | 0.74 | 0.90 | 0.75 | 0.00 | -0.14 | 0.08 | 3.21 | 3.38 | 3.27 | 0.13 | -0.24 | -0.06 | 1.446 | 1.137 | 139.44 | 20.5 |
| 12.2 | 0.69 | 0.78 | 0.76 | -0.13 | -0.04 | 0.02 | 2.87 | 3.17 | 3.02 | 0.01 | -0.09 | -0.02 | 1.388 | 1.087 | 134.40 | 19.4 |
| 12.3 | 0.92 | 0.61 | 0.71 | -0.08 | -0.03 | 0.09 | 2.97 | 3.09 | 3.25 | -0.12 | -0.26 | 0.02 | 1.403 | 1.106 | 137.82 | 19.8 |
| 12.4 | 0.59 | 0.64 | 0.58 | 0.06 | 0.16 | 0.03 | 3.13 | 3.11 | 2.96 | 0.02 | -0.18 | 0.00 | 1.366 | 1.124 | 141.21 | 20.3 |
| 12.5 | 0.49 | 0.41 | 0.50 | -0.05 | 0.17 | -0.07 | 3.05 | 3.22 | 3.24 | -0.03 | -0.09 | 0.09 | 1.354 | 1.169 | 148.15 | 21.6 |
| 12.6 | 0.61 | 0.39 | 0.71 | 0.10 | 0.02 | -0.03 | 2.89 | 2.82 | 2.96 | -0.07 | -0.09 | -0.03 | 1.326 | 1.091 | 139.28 | 19.7 |
| 12.7 | 0.50 | 0.49 | 0.66 | 0.04 | 0.10 | -0.01 | 2.82 | 2.68 | 3.06 | 0.06 | -0.05 | -0.02 | 1.314 | 1.085 | 139.60 | 19.5 |
| 12.8 | 0.77 | 0.67 | 0.59 | 0.05 | 0.21 | 0.12 | 2.85 | 2.61 | 3.14 | -0.05 | -0.03 | -0.01 | 1.346 | 1.065 | 138.17 | 18.9 |
| 12.9 | 0.91 | 0.87 | 0.30 | 0.05 | 0.18 | 0.00 | 3.05 | 3.01 | 3.31 | 0.14 | 0.05 | 0.08 | 1.395 | 1.119 | 146.25 | 20.3 |
| 13.0 | 0.53 | 0.51 | 0.26 | -0.09 | 0.11 | -0.09 | 3.11 | 3.11 | 3.32 | 0.01 | 0.02 | 0.16 | 1.349 | 1.178 | 155.21 | 21.9 |
| 13.1 | 0.45 | 0.46 | -0.01 | 0.11 | 0.02 | -0.03 | 3.48 | 3.34 | 3.10 | -0.10 | 0.11 | -0.07 | 1.345 | 1.228 | 163.11 | 23.4 |
| 13.2 | 0.06 | 0.19 | -0.11 | 0.11 | 0.09 | -0.09 | 3.22 | 3.16 | 3.01 | 0.14 | 0.07 | -0.04 | 1.260 | 1.242 | 166.12 | 24.3 |
| 13.3 | -0.15 | 0.11 | -0.17 | -0.04 | 0.03 | 0.05 | 2.86 | 3.09 | 3.08 | 0.02 | 0.03 | 0.00 | 1.213 | 1.241 | 167.30 | 24.7 |
| 13.4 | -0.12 | -0.29 | -0.32 | -0.05 | 0.04 | -0.03 | 2.96 | 3.09 | 2.88 | 0.00 | 0.13 | -0.07 | 1.171 | 1.270 | 172.49 | 26.0 |
| 13.5 | 0.03 | -0.05 | -0.38 | -0.03 | -0.09 | 0.12 | 2.80 | 2.81 | 2.51 | 0.08 | 0.01 | -0.03 | 1.135 | 1.193 | 163.17 | 24.3 |
| 13.6 | -0.24 | -0.14 | -0.20 | -0.08 | -0.07 | -0.02 | 3.10 | 2.90 | 2.55 | 0.03 | 0.10 | 0.04 | 1.154 | 1.234 | 170.16 | 25.1 |
| 13.7 | -0.59 | -0.45 | -0.09 | -0.04 | -0.07 | 0.03 | 2.88 | 2.91 | 2.56 | -0.10 | 0.02 | -0.03 | 1.103 | 1.263 | 175.36 | 26.6 |
| 13.8 | -0.61 | -0.57 | -0.26 | 0.02 | -0.10 | -0.01 | 2.58 | 2.61 | 2.55 | -0.02 | -0.04 | 0.05 | 1.036 | 1.245 | 174.17 | 27.3 |
| 13.9 | -0.54 | -0.41 | -0.37 | 0.00 | 0.07 | -0.01 | 2.45 | 2.42 | 2.55 | -0.02 | -0.05 | 0.00 | 1.018 | 1.214 | 171.08 | 26.6 |
| 14.0 | -0.55 | -0.42 | -0.37 | 0.04 | 0.03 | -0.01 | 2.41 | 2.31 | 2.65 | -0.03 | 0.00 | 0.03 | 1.013 | 1.212 | 172.05 | 26.7 |
| 14.5 | -0.51 | -0.47 | -0.56 | -0.01 | 0.00 | 0.04 | 1.93 | 2.05 | 1.92 | -0.04 | -0.04 | 0.01 | 0.872 | 1.129 | 165.86 | 27.0 |
| 15.0 | -0.53 | -0.67 | -0.47 | -0.01 | 0.00 | -0.03 | 1.54 | 1.55 | 1.47 | -0.03 | 0.02 | -0.02 | 0.731 | 1.043 | 158.55 | 28.4 |
| 15.5 | -0.31 | -0.28 | -0.38 | 0.03 | 0.06 | -0.03 | 1.45 | 1.38 | 1.33 | 0.00 | -0.02 | -0.01 | 0.741 | 0.934 | 146.80 | 24.1 |
| 16.0 | -0.36 | -0.31 | -0.28 | -0.01 | 0.00 | 0.00 | 1.27 | 1.28 | 1.28 | 0.00 | 0.06 | 0.01 | 0.708 | 0.903 | 146.50 | 24.1 |
| 16.5 | -0.20 | -0.31 | -0.17 | 0.05 | 0.03 | -0.02 | 1.03 | 1.11 | 1.10 | -0.03 | -0.02 | -0.02 | 0.662 | 0.816 | 136.44 | 22.8 |
| 17.0 | -0.12 | -0.11 | -0.25 | 0.01 | 0.04 | 0.03 | 1.03 | 1.03 | 1.08 | -0.01 | -0.01 | 0.03 | 0.669 | 0.780 | 134.40 | 21.2 |
| 17.5 | -0.09 | -0.08 | -0.19 | 0.00 | 0.01 | 0.00 | 0.94 | 1.01 | 0.90 | -0.02 | 0.03 | 0.00 | 0.646 | 0.734 | 130.21 | 20.5 |
| 18.0 | -0.07 | -0.11 | -0.08 | 0.00 | -0.01 | 0.00 | 0.88 | 0.89 | 0.80 | 0.00 | -0.02 | -0.01 | 0.622 | 0.688 | 125.59 | 19.9 |
| 18.5 | -0.04 | -0.06 | -0.02 | -0.01 | -0.02 | 0.01 | 0.74 | 0.77 | 0.78 | 0.01 | 0.01 | -0.01 | 0.600 | 0.635 | 118.99 | 19.0 |
| 19.0 | 0.01 | -0.02 | 0.05 | 0.00 | -0.02 | 0.02 | 0.71 | 0.74 | 0.68 | 0.00 | 0.00 | -0.01 | 0.602 | 0.590 | 113.64 | 17.4 |
| 19.5 | 0.01 | -0.02 | 0.07 | 0.00 | -0.02 | 0.00 | 0.64 | 0.63 | 0.64 | -0.02 | 0.00 | -0.01 | 0.573 | 0.553 | 109.37 | 17.6 |
| 20.0 | 0.10 | 0.09 | 0.13 | 0.00 | -0.01 | 0.01 | 0.52 | 0.53 | 0.54 | 0.00 | -0.01 | 0.00 | 0.569 | 0.467 | 94.57 | 15.1 |
| 20.5 | 0.17 | 0.14 | 0.16 | -0.01 | 0.00 | 0.00 | 0.48 | 0.52 | 0.54 | -0.01 | -0.01 | 0.00 | 0.590 | 0.434 | 90.20 | 13.1 |
| 21.0 | 0.23 | 0.25 | 0.29 | 0.00 | 0.01 | 0.00 | 0.46 | 0.48 | 0.47 | 0.00 | 0.00 | 0.00 | 0.629 | 0.373 | 79.37 | 9.9 |
| 21.5 | 0.20 | 0.19 | 0.01 | 0.00 | 0.01 | -0.01 | 0.52 | 0.52 | 0.64 | 0.00 | 0.00 | 0.00 | 0.596 | 0.469 | 102.22 | 13.9 |
| 22.0 | 0.22 | 0.18 | 0.13 | -0.01 | 0.00 | -0.01 | 0.59 | 0.54 | 0.55 | 0.00 | 0.00 | 0.01 | 0.618 | 0.454 | 101.31 | 12.6 |
| 22.5 | 0.21 | 0.19 | 0.18 | -0.02 | 0.00 | -0.01 | 0.45 | 0.45 | 0.39 | -0.01 | 0.00 | 0.00 | 0.578 | 0.375 | 85.46 | 12.2 |
| 23.0 | 0.16 | 0.15 | 0.20 | 0.01 | -0.01 | 0.00 | 0.41 | 0.41 | 0.37 | 0.01 | 0.00 | 0.01 | 0.550 | 0.363 | 84.69 | 13.2 |
| 23.5 | 0.19 | 0.19 | 0.25 | 0.00 | 0.00 | 0.00 | 0.32 | 0.32 | 0.35 | -0.01 | 0.00 | 0.00 | 0.550 | 0.299 | 71.23 | 11.8 |
| 24.0 | 0.23 | 0.24 | 0.26 | 0.00 | 0.00 | 0.00 | 0.26 | 0.25 | 0.29 | 0.00 | 0.01 | 0.00 | 0.551 | 0.241 | 58.61 | 10.6 |
| 24.5 | 0.28 | 0.29 | 0.27 | 0.00 | 0.00 | 0.00 | 0.22 | 0.22 | 0.25 | 0.00 | 0.00 | 0.00 | 0.568 | 0.202 | 50.05 | 9.1 |
| 25.0 | 0.32 | 0.32 | 0.30 | 0.00 | 0.00 | 0.00 | 0.21 | 0.21 | 0.23 | 0.00 | 0.00 | 0.00 | 0.588 | 0.187 | 47.26 | 8.0 |

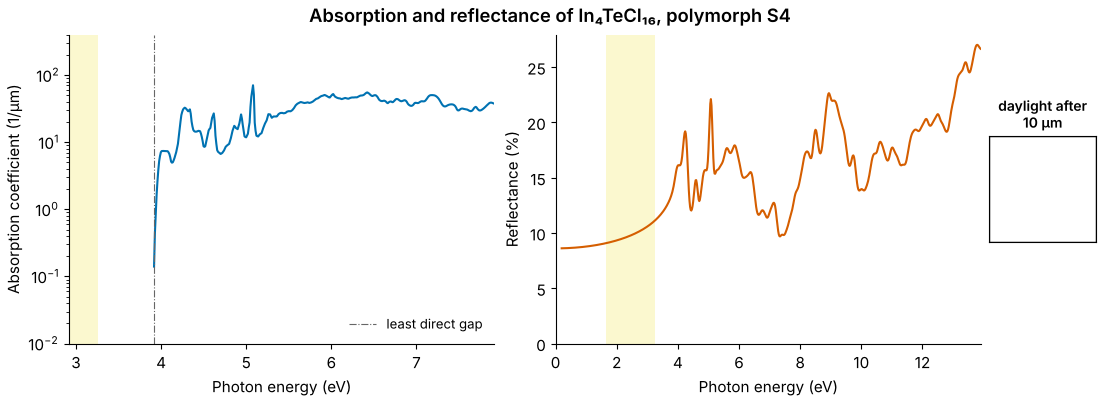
The absorption coefficient of the mean permittivity (left), and the reflectance face on as a mean over polarisations, smoothed by 0.05 eV (middle), moved up by 0.57 eV to HSE06's gap. Yellow marks the visible range. The square is the colour of daylight after 10 µm of the crystal, with no loss to reflection.

Daylight that has passed 10 µm of the crystal has the CIELAB coordinates L* 100, a* 0, b* 0, which is colourless. With no shift it has L* 100, a* 0, b* 0, which is colourless. Daylight and the eye are the CIE's standards, D65 and the observer of 1931. Excitons, which are left out, absorb below the gap, and so could colour it.

These are the most prominent peaks of the mean ε₂ between bands below 14 eV, after smoothing by 0.1 eV. The shares are those of the transitions within 0.25 eV of each, by the shells on which they start and end.

| Energy (eV) | ε₂ | Largest shares |
| --- | --- | --- |
| 4.30 | 2.06 | Cl p → Te p 37%, Cl p → Cl p 24% and Te s → Te p 11% |
| 5.90 | 3.18 | Cl p → In s 33%, Cl p → Cl p 29% and Cl p → Te p 26% |
| 8.98 | 4.22 | Cl p → In p 51%, Cl p → Cl p 16% and Cl p → Cl s 12% |
| 11.70 | 3.28 | Cl p → Cl p 29%, Cl p → In p 28% and Cl p → In d 16% |

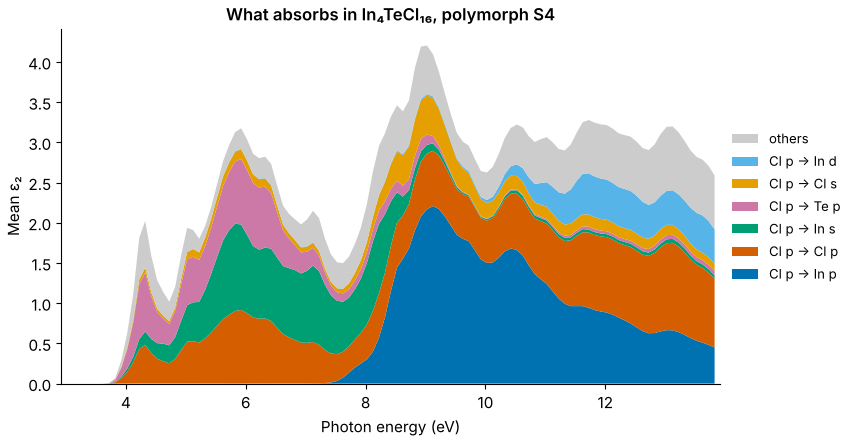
The mean ε₂, moved up by 0.57 eV to HSE06's gap, smoothed by 0.1 eV and split by the shells on which its transitions start and end. The shares are those at the coarser mesh's points, by the states' weights in the atoms' spheres.

#### Energy loss and films

A fast electron loses energy in proportion to −Im(1/ε), which peaks at a plasmon, where ε₁ passes through zero. A peak at which ε₁ stays far from zero comes from transitions between bands, and the main plasmon can lie above the range shown. Local fields, which are left out, move such peaks, and transitions above 30 eV count here only by their static part. The curve is highest near the end of its range, and isn't reliable there, since local fields can damp such a rise strongly and the calculated bands are running out.

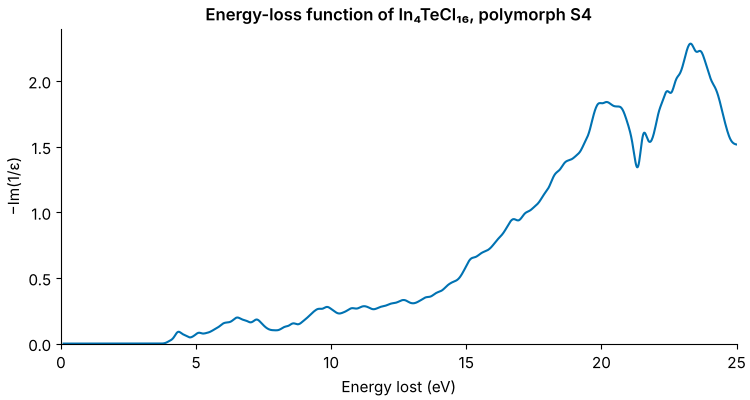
The loss function of the mean permittivity, as fast electrons would see it at small angles, moved up by 0.57 eV to HSE06's gap, smoothed by 0.1 eV.

| Peak (eV) | −Im(1/ε) | ε₁ there | ε₂ there |
| --- | --- | --- | --- |
| 20.20 | 1.84 | 0.12 | 0.50 |
| 23.30 | 2.28 | 0.18 | 0.35 |

A free-standing film of thickness d passes the share |(1 − r²) e^(iδ) / (1 − r² e^(2iδ))|² of the light, with r = (√ε − 1)/(√ε + 1) and δ = 2π √ε d/λ. The table gives it in %, for the mean permittivity.

| Wavelength (nm) | 50 nm | 200 nm | 1000 nm |
| --- | --- | --- | --- |
| 193 | 5.6 | 0.0 | 0.0 |
| 248 | 47.3 | 6.7 | 0.0 |
| 355 | 63.5 | 70.5 | 62.7 |
| 405 | 65.1 | 98.6 | 77.9 |
| 486 | 69.6 | 68.6 | 94.9 |
| 589 | 75.3 | 78.5 | 70.5 |
| 656 | 78.5 | 92.2 | 78.3 |
| 1064 | 89.7 | 77.8 | 70.3 |
| 1550 | 94.8 | 70.6 | 73.9 |
| 2500 | 97.9 | 79.2 | 70.9 |

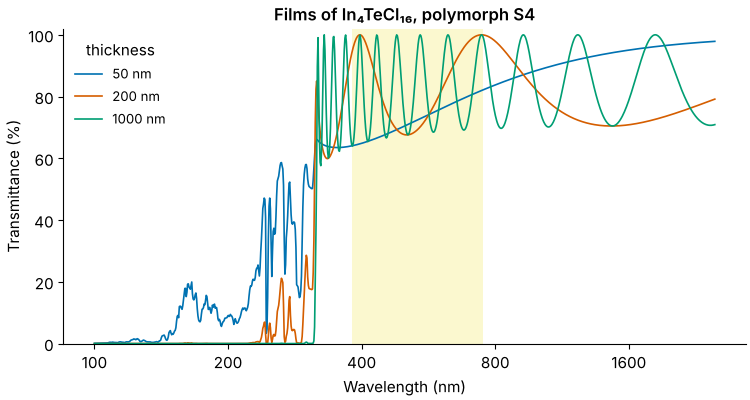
The transmittance of free-standing films of fine grains, with their interference fringes, moved up by 0.57 eV to HSE06's gap. Yellow marks the visible range.

#### Refractive index

Under the gap the principal indices are the roots of the tensor's eigenvalues, and the birefringence is the greatest less the least. The lattice's part, which lowers the index in the infrared, is left out.

| Wavelength (nm) | Least | Middle | Greatest | Mean | Birefringence |
| --- | --- | --- | --- | --- | --- |
| 355 | 2.010 | 2.031 | 2.109 | 2.050 | 0.100 |
| 405 | 1.945 | 1.952 | 2.019 | 1.972 | 0.074 |
| 486 | 1.897 | 1.899 | 1.956 | 1.917 | 0.059 |
| 589 | 1.867 | 1.869 | 1.920 | 1.886 | 0.053 |
| 656 | 1.856 | 1.858 | 1.907 | 1.874 | 0.051 |
| 1064 | 1.829 | 1.833 | 1.876 | 1.846 | 0.046 |
| 1550 | 1.821 | 1.825 | 1.866 | 1.838 | 0.045 |
| 2500 | 1.817 | 1.821 | 1.861 | 1.833 | 0.044 |
| 5000 | 1.815 | 1.819 | 1.859 | 1.831 | 0.044 |

The Abbe number is (n₅₈₉ − 1)/(n₄₈₆ − n₆₅₆) = 0.8855/0.04383 = 20. Infrared phonons and excitons, which are missing, would both lower it.

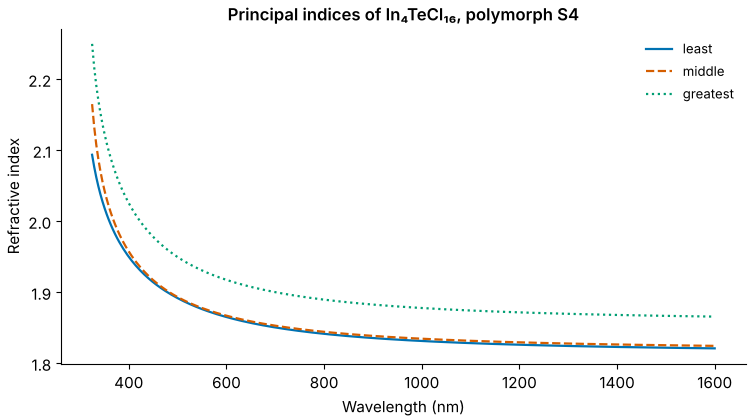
The three principal refractive indices where the crystal doesn't absorb by direct transitions, moved up by 0.57 eV to HSE06's gap. The lattice's part is left out.

Up to 2.94 eV the mean permittivity fits Sellmeier's form n² = 2.1712 + 1.1802 λ²/(λ² − 0.05121), with λ in µm, and misses by 4.1e-04 as a root mean square. From it come the group index, n − λ dn/dλ, and the dispersion of the group velocity, λ³/(2πc²) d²n/dλ². The lattice's part, which turns the dispersion negative in the infrared, is left out.

| Wavelength (nm) | Index | Group index | Dispersion (fs²/mm) |
| --- | --- | --- | --- |
| 486 | 1.918 | 2.135 | 748 |
| 589 | 1.886 | 2.013 | 481 |
| 656 | 1.874 | 1.970 | 391 |
| 1064 | 1.846 | 1.878 | 190 |
| 1550 | 1.838 | 1.852 | 121 |
| 2500 | 1.833 | 1.839 | 72 |

#### Excitons

The gap is indirect, so this is the exciton between the two band edges, and not the one that light makes directly. The band structure's run gave the edges' curvatures along x, y and z, as inverse masses in units of the free electron's: 0.220, 0.063, 0.052 for holes and 0.966, 0.693, 0.682 for electrons. Their means are 0.112 and 0.780, so the reduced mass is μ = 1/(0.112 + 0.780) = 1.121. With the electronic permittivity ε = 3.35, the hydrogen model binds an exciton by 13.606 eV × μ/ε² = 1358 meV, at a radius of 0.529 Å × ε/μ = 1.6 Å. That radius is under 8 Å, the least at which the model is trusted here, so the number only says that the exciton is tightly bound.

#### As a solar absorber

A film of thickness d with a mirror behind it absorbs the share 1 − exp(−2αd) of each energy in the standard spectrum AM1.5G (ASTM G173, 1000 W/m²), which gives its short-circuit current J. Its dark current is taken as the emission of a perfect absorber with its gap of 3.9089 eV, without spin–orbit coupling, at 300 K: J₀ = 2πq (kT)³ (x² + 2x + 2) exp(−x)/(h³c²) = 1.37e-59 mA/cm², with q the electron's charge and x the gap over kT. So a weak edge lowers the current, and isn't allowed to raise the open-circuit voltage, V = kT ln(J/J₀ + 1)/q. The efficiency is the greatest power on the diode's curve, J × V × the fill factor, over the sunlight's. All the sunlight above the gap would give 0.0 mA/cm² and 0.1%, which is Shockley and Queisser's limit. Defects, reflection and transport are left out.

| Thickness (nm) | J (mA/cm²) | Share of the light above the gap (%) | V (V) | Fill factor | Efficiency (%) |
| --- | --- | --- | --- | --- | --- |
| 50 | 0.01 | 25 | 3.373 | 0.955 | 0.0 |
| 100 | 0.01 | 39 | 3.385 | 0.955 | 0.0 |
| 200 | 0.01 | 55 | 3.393 | 0.956 | 0.0 |
| 500 | 0.02 | 70 | 3.400 | 0.956 | 0.1 |
| 1000 | 0.02 | 78 | 3.402 | 0.956 | 0.1 |
| 2000 | 0.02 | 84 | 3.404 | 0.956 | 0.1 |
| 5000 | 0.02 | 89 | 3.406 | 0.956 | 0.1 |

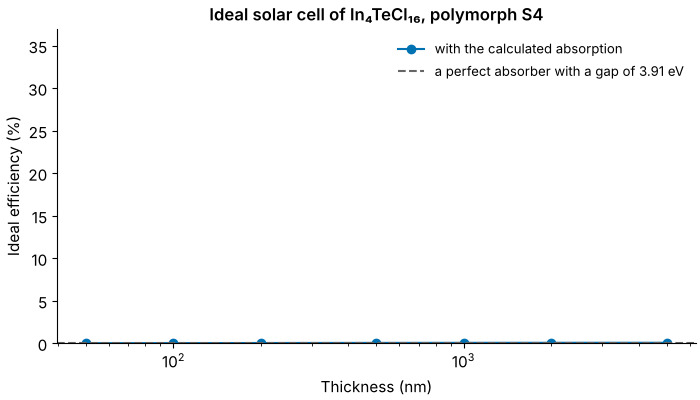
An ideal solar cell's efficiency against the film's thickness, with two passes of the light and a perfect absorber's dark current.

#### Error bars

Each value was found again from the coarser mesh's spectrum, and with the gap raised by its own error bar. Its error bar is the root of the sum of the two changes' squares. That covers the sampling of the Brillouin zone alone, and not along a₂ and a₃, where both meshes have the same count. The last column has each value with r²SCAN+rVV10's own gap, and so shows how much it hangs on the functional. Neither covers excitons, local fields or the lattice's motion.

|  | Finer mesh | Coarser mesh | Gap raised by its error bar | ± | With no shift |
| --- | --- | --- | --- | --- | --- |
| Mean electronic permittivity after the shift | 3.351 | 3.350 | 3.351 | 0.001 | 3.528 |
| Least principal permittivity | 3.293 | 3.292 | 3.293 | 0.001 | 3.463 |
| Greatest principal permittivity | 3.454 | 3.453 | 3.453 | 0.000 | 3.646 |
| Mean index at 589 nm | 1.8855 | 1.8851 | 1.8854 | 0.0005 | 1.9543 |
| Birefringence at 589 nm without local fields | 0.0527 | 0.0527 | 0.0527 | 0.0000 | 0.0636 |
| Abbe number | 20.2 | 20.3 | 20.2 | 0.1 | 14.3 |
| Energy at which absorption first reaches 1 per µm (eV) | 3.940 | 3.944 | 3.941 | 0.004 | 3.370 |
| Absorption 0.5 eV above the least direct gap (1/µm) | 14.40 | 14.28 | 14.39 | 0.12 | 12.39 |
| Absorption 1 eV above the least direct gap (1/µm) | 18.59 | 23.48 | 17.98 | 4.92 | 14.70 |
| Ideal solar efficiency of a 500 nm film (%) | 0.06 | 0.05 | 0.06 | 0.00 | 1.88 |
| Ideal solar efficiency of a 2 µm film (%) | 0.07 | 0.07 | 0.07 | 0.00 | 1.97 |
| Solar limit of a perfect absorber with the same gap (%) | 0.08 | 0.08 | 0.08 | 0.00 | 2.08 |
| Reflectance at 589 nm (%) | 9.42 | 9.41 | 9.42 | 0.01 | 10.43 |

The error bar of HSE06's gaps is the 0.0013 eV between its two meshes, and covers the mesh alone.

#### Limits

The shift rests on HSE06. Another hybrid can give another gap, which the error bars don't cover.

The exciton's radius is too small for the hydrogen model, so its binding is only a rough size.

Local fields differ between the axes, so they can change the birefringence by far more than its error bar here. A self-consistent response to a field includes them, and this spectrum doesn't.



Further known sources of error: the limited number of empty bands.

## Carrier masses of In4TeCl16 (S4)

The bands are VASP's, in r²SCAN, with a Hubbard U where the polymorph has one.

The values are those of state S4, which stands for the polymorph.

### The bands

The cell, in Å, is the one relaxed in r²SCAN+rVV10, with 42 atoms. Tensors below are in its Cartesian frame, directions in square brackets are the nearest short multiples of its vectors, within 8°, and k-points are fractions of its reciprocal vectors.

```
    6.4143     0.0006     0.0015
   -0.0100    11.1592     0.0010
   -2.2437    -0.0016    17.6768
```

The density was found in r²SCAN without spin–orbit coupling, in VASP, with plane waves to 500 eV on a 4×3×2 mesh. rVV10, which serves the forces, is left out. The last run stopped on the change in energy, with the density's residual still at 0.033.

VASP printed these iterations, with the energy, its change and the residuals:

```
       N       E                     dE             d eps       ncg     rms          rms(c)
DAV:   1    -0.476169342511E+03   -0.47617E+03   -0.99517E+00 10376   0.246E+01    0.620E+00
DAV:   2    -0.476091608958E+03    0.77734E-01   -0.84093E-01 11000   0.131E+01    0.782E+00
DAV:   3    -0.476110682525E+03   -0.19074E-01   -0.78933E-02 11416   0.304E+00    0.887E+00
DAV:   4    -0.476081280341E+03    0.29402E-01   -0.21210E-01  9496   0.257E+00    0.314E+00
DAV:   5    -0.476085187724E+03   -0.39074E-02   -0.50734E-02 10400   0.184E+00    0.147E+00
DAV:   6    -0.476085761289E+03   -0.57356E-03   -0.76885E-03 11456   0.729E-01    0.145E+00
DAV:   7    -0.476085837335E+03   -0.76046E-04   -0.56523E-04  6728   0.204E-01    0.144E+00
DAV:   8    -0.476086094258E+03   -0.25692E-03   -0.15611E-03  7624   0.307E-01    0.135E+00
DAV:   9    -0.476094555239E+03   -0.84610E-02   -0.23979E-02  9832   0.706E-01    0.227E+00
DAV:  10    -0.476083715734E+03    0.10840E-01   -0.22876E-02 10112   0.131E+00    0.982E-01
DAV:  11    -0.476086675532E+03   -0.29598E-02   -0.55931E-02 10624   0.113E+00    0.162E+00
DAV:  12    -0.476090333777E+03   -0.36582E-02   -0.15898E-02 11296   0.805E-01    0.204E+00
DAV:  13    -0.476089740213E+03    0.59356E-03   -0.83410E-04  6720   0.255E-01    0.197E+00
DAV:  14    -0.476089662920E+03    0.77293E-04   -0.80103E-05  4256   0.122E-01    0.196E+00
DAV:  15    -0.476091513912E+03   -0.18510E-02   -0.58055E-04  5928   0.334E-01    0.213E+00
DAV:  16    -0.476091323645E+03    0.19027E-03   -0.13109E-04  4440   0.283E-01    0.207E+00
DAV:  17    -0.476084180135E+03    0.71435E-02   -0.15841E-02 10496   0.149E+00    0.738E-01
DAV:  18    -0.476085306090E+03   -0.11260E-02   -0.85545E-03 10696   0.658E-01    0.589E-01
DAV:  19    -0.476085857114E+03   -0.55102E-03   -0.25687E-04  5296   0.376E-01    0.623E-01
DAV:  20    -0.476086558108E+03   -0.70099E-03   -0.26207E-04  5200   0.822E-01    0.469E-01
DAV:  21    -0.476086067987E+03    0.49012E-03   -0.43988E-04  5480   0.107E+00    0.419E-01
DAV:  22    -0.476085617412E+03    0.45058E-03   -0.63841E-04  6760   0.468E-01    0.344E-01
DAV:  23    -0.476085368145E+03    0.24927E-03   -0.10783E-04  4168   0.170E-01    0.288E-01
DAV:  24    -0.476085377016E+03   -0.88706E-05   -0.50868E-05  3920   0.112E-01    0.289E-01
DAV:  25    -0.476085228410E+03    0.14861E-03   -0.74052E-05  4008   0.175E-01    0.256E-01
DAV:  26    -0.476085138402E+03    0.90009E-04   -0.48406E-05  3864   0.245E-01    0.257E-01
DAV:  27    -0.476084933628E+03    0.20477E-03   -0.11456E-04  4344   0.444E-01    0.298E-01
DAV:  28    -0.476084577623E+03    0.35601E-03   -0.45810E-04  5576   0.951E-01    0.391E-01
DAV:  29    -0.476084595517E+03   -0.17894E-04   -0.14689E-03  7200   0.299E-01    0.364E-01
DAV:  30    -0.476084597694E+03   -0.21766E-05   -0.12302E-04  3984   0.151E-01    0.331E-01
DAV:  31    -0.476084593745E+03    0.39481E-05   -0.70975E-05  3728   0.143E-01
   1 F= -.47608459E+03 E0= -.47608459E+03  d E =-.885645E-23
```

Transport needs the bands' slopes within a few kT of each edge, which a uniform mesh smooths over where a valley is narrow. So the levels were found on a 6×4×4 mesh. No band bends sharply enough near an edge to need a finer spacing there. The mesh has 52 distinct k-points. 22 valence and 14 conduction bands come within 1.2 eV of the edges, and BoltzTraP2 fitted each by a Fourier series that reaches 131 Å in real space. The density, the levels and the fit took 7956 s on 16 CPUs (AMD EPYC).

These are the levels in eV that VASP returned at those k-points, beginning with the nearest to either edge. V1 is the highest valence level and C1 the lowest conduction level.

| k | V3 | V2 | V1 | C1 | C2 | C3 |
| --- | --- | --- | --- | --- | --- | --- |
| (0, 0, 0.5) | −0.8342 | −0.2805 | −0.0261 | 3.3332 | 3.5610 | 3.6283 |
| (0, 0.5, 0.5) | −0.8283 | −0.2836 | −0.0187 | 3.3926 | 3.6285 | 3.6636 |
| (0, 0.5, 0.25) | −0.8068 | −0.2837 | −0.0200 | 3.3946 | 3.6287 | 3.6423 |
| (0, 0.5, 0) | −0.7889 | −0.2838 | −0.0213 | 3.3966 | 3.6219 | 3.6343 |
| (0, 0.25, 0.5) | −0.8308 | −0.2821 | −0.0223 | 3.3681 | 3.6178 | 3.6296 |
| (0, 0.25, 0.25) | −0.8071 | −0.2823 | −0.0253 | 3.3782 | 3.5820 | 3.6336 |
| (0, 0.25, −0.25) | −0.8082 | −0.2824 | −0.0253 | 3.3761 | 3.5825 | 3.6302 |
| (0, 0.25, 0) | −0.7882 | −0.2826 | −0.0283 | 3.3880 | 3.5542 | 3.6328 |
| (0, 0, 0.25) | −0.8090 | −0.2808 | −0.0310 | 3.3514 | 3.5226 | 3.6301 |
| (0, 0, 0) | −0.7874 | −0.2811 | −0.0361 | 3.3787 | 3.4789 | 3.6311 |
| (0.167, 0.5, 0.5) | −0.8207 | −0.3016 | −0.0448 | 3.4313 | 3.6098 | 3.6458 |
| (0.167, 0.5, −0.25) | −0.8202 | −0.3023 | −0.0451 | 3.4324 | 3.6071 | 3.6431 |
| (0.167, 0.5, 0.25) | −0.8029 | −0.2997 | −0.0457 | 3.4314 | 3.6002 | 3.6410 |
| (0.167, 0.5, 0) | −0.8017 | −0.3003 | −0.0460 | 3.4325 | 3.5976 | 3.6383 |
| (0.167, 0.25, 0.5) | −0.8203 | −0.3000 | −0.0472 | 3.4186 | 3.6201 | 3.6427 |
| (0.167, −0.25, 0.5) | −0.8199 | −0.3005 | −0.0474 | 3.4196 | 3.6178 | 3.6379 |
| (0.167, 0.25, 0.25) | −0.8028 | −0.2982 | −0.0477 | 3.4221 | 3.6100 | 3.6332 |
| (0.167, −0.25, 0.25) | −0.8049 | −0.2989 | −0.0479 | 3.4217 | 3.5955 | 3.6390 |
| (0.167, 0.25, −0.25) | −0.8194 | −0.3011 | −0.0492 | 3.4227 | 3.6082 | 3.6305 |
| (0.167, −0.25, −0.25) | −0.8189 | −0.3014 | −0.0493 | 3.4243 | 3.6025 | 3.6288 |
| (0.167, 0.25, 0) | −0.8008 | −0.2993 | −0.0497 | 3.4266 | 3.5954 | 3.6263 |
| (0.167, −0.25, 0) | −0.8030 | −0.2997 | −0.0497 | 3.4269 | 3.5810 | 3.6330 |
| (0.167, 0, 0.5) | −0.8201 | −0.2988 | −0.0500 | 3.4031 | 3.6234 | 3.6386 |
| (0.167, 0, 0.25) | −0.8050 | −0.2973 | −0.0501 | 3.4105 | 3.5964 | 3.6399 |
| (0.167, 0, 0) | −0.8020 | −0.2986 | −0.0537 | 3.4206 | 3.5602 | 3.6338 |
| (0.167, 0, −0.25) | −0.8185 | −0.3001 | −0.0537 | 3.4115 | 3.5801 | 3.6327 |
| (0.333, 0.5, −0.25) | −0.8326 | −0.3221 | −0.1403 | 3.4754 | 3.5418 | 3.7025 |
| (0.333, 0.5, 0) | −0.8277 | −0.3209 | −0.1405 | 3.4767 | 3.5419 | 3.7015 |
| (0.333, 0.5, 0.5) | −0.8361 | −0.3225 | −0.1407 | 3.4751 | 3.5402 | 3.7087 |
| (0.333, 0.5, 0.25) | −0.8313 | −0.3213 | −0.1410 | 3.4764 | 3.5404 | 3.7076 |
| (0.333, −0.25, 0) | −0.8351 | −0.3213 | −0.1411 | 3.4758 | 3.5484 | 3.6912 |
| (0.333, 0.25, 0) | −0.8319 | −0.3204 | −0.1415 | 3.4744 | 3.5504 | 3.6991 |
| (0.333, −0.25, 0.25) | −0.8362 | −0.3212 | −0.1416 | 3.4762 | 3.5483 | 3.7023 |
| (0.333, −0.25, −0.25) | −0.8348 | −0.3224 | −0.1417 | 3.4750 | 3.5492 | 3.6898 |
| (0.333, 0.25, 0.25) | −0.8348 | −0.3201 | −0.1418 | 3.4746 | 3.5500 | 3.7067 |
| (0.333, 0.25, −0.25) | −0.8342 | −0.3218 | −0.1420 | 3.4730 | 3.5505 | 3.6982 |
| (0.333, −0.25, 0.5) | −0.8361 | −0.3224 | −0.1421 | 3.4754 | 3.5491 | 3.7008 |
| (0.333, 0, 0) | −0.8406 | −0.3208 | −0.1422 | 3.4732 | 3.5582 | 3.6884 |
| (0.333, 0.25, 0.5) | −0.8371 | −0.3215 | −0.1424 | 3.4732 | 3.5501 | 3.7056 |
| (0.333, 0, 0.25) | −0.8417 | −0.3200 | −0.1425 | 3.4742 | 3.5596 | 3.7021 |
| (0.333, 0, −0.25) | −0.8363 | −0.3221 | −0.1436 | 3.4720 | 3.5587 | 3.6857 |
| (0.333, 0, 0.5) | −0.8375 | −0.3213 | −0.1439 | 3.4731 | 3.5601 | 3.6982 |
| (0.5, 0.5, 0.5) | −0.8534 | −0.2720 | −0.2604 | 3.4910 | 3.5019 | 3.7515 |
| (0.5, 0.5, 0.25) | −0.8538 | −0.2718 | −0.2603 | 3.4937 | 3.5034 | 3.7475 |
| (0.5, 0.5, 0) | −0.8542 | −0.2716 | −0.2602 | 3.4965 | 3.5049 | 3.7477 |
| (0.5, 0.25, 0.5) | −0.8548 | −0.2724 | −0.2614 | 3.4984 | 3.5057 | 3.7477 |
| (0.5, 0.25, −0.25) | −0.8560 | −0.2719 | −0.2613 | 3.4987 | 3.5069 | 3.7451 |
| (0.5, 0.25, 0.25) | −0.8563 | −0.2721 | −0.2608 | 3.5003 | 3.5056 | 3.7412 |
| (0.5, 0.25, 0) | −0.8583 | −0.2715 | −0.2608 | 3.5008 | 3.5066 | 3.7434 |
| (0.5, 0, 0) | −0.8646 | −0.2714 | −0.2613 | 3.5055 | 3.5082 | 3.7408 |
| (0.5, 0, 0.25) | −0.8596 | −0.2721 | −0.2619 | 3.5058 | 3.5088 | 3.7424 |
| (0.5, 0, 0.5) | −0.8566 | −0.2727 | −0.2626 | 3.5061 | 3.5093 | 3.7478 |

BoltzTraP2 returned −0.0187 eV for the valence band's top and 3.3333 eV for the conduction band's bottom. Their difference is a gap of 3.352 eV, against 3.336 eV in the run that relaxed the cell, which had rVV10 and other settings. A semilocal gap is too narrow, and a hybrid functional widens it by mixing in exact exchange. In separate runs in our DFT code, the dielectric-dependent hybrid of r²SCAN made this state's gap 1.953 eV wider than r²SCAN did, so for transport the two sides were moved that much further apart. That matters only for carriers that heat excites across it, and leaves the masses as they are.

A series can swing between its points, so 32 further k-points beside the edges were calculated and kept out of the fit:

| k | V1 calculated | V1 fitted | C1 calculated | C1 fitted |
| --- | --- | --- | --- | --- |
| (0.005, −0.018, −0.011) | −0.0360 | −0.0360 | 3.3788 | 3.3786 |
| (−0.026, −0.013, 0.028) | −0.0363 | −0.0364 | 3.3797 | 3.3792 |
| (−0.016, 0.048, −0.071) | −0.0352 | −0.0352 | 3.3756 | 3.3756 |
| (−0.068, 0.088, 0.057) | −0.0370 | −0.0378 | 3.3880 | 3.3863 |
| (0.005, −0.018, 0.239) | −0.0313 | −0.0312 | 3.3527 | 3.3530 |
| (−0.026, −0.013, 0.278) | −0.0310 | −0.0312 | 3.3508 | 3.3510 |
| (−0.016, 0.048, 0.179) | −0.0333 | −0.0332 | 3.3642 | 3.3644 |
| (−0.068, 0.088, 0.307) | −0.0324 | −0.0336 | 3.3649 | 3.3659 |
| (0.005, −0.018, 0.489) | −0.0261 | −0.0261 | 3.3336 | 3.3336 |
| (−0.026, −0.013, −0.472) | −0.0266 | −0.0268 | 3.3358 | 3.3363 |
| (−0.016, 0.048, 0.429) | −0.0267 | −0.0269 | 3.3378 | 3.3381 |
| (−0.068, 0.088, −0.443) | −0.0288 | −0.0303 | 3.3536 | 3.3557 |
| (0.005, 0.232, 0.489) | −0.0227 | −0.0228 | 3.3648 | 3.3651 |
| (−0.026, 0.237, −0.472) | −0.0231 | −0.0234 | 3.3672 | 3.3675 |
| (−0.016, 0.298, 0.429) | −0.0217 | −0.0218 | 3.3780 | 3.3778 |
| (−0.068, 0.338, −0.443) | −0.0242 | −0.0254 | 3.3909 | 3.3913 |
| (0.005, 0.232, −0.261) | −0.0257 | −0.0258 | 3.3732 | 3.3732 |
| (−0.026, 0.237, −0.222) | −0.0266 | −0.0267 | 3.3769 | 3.3775 |
| (−0.016, 0.298, −0.321) | −0.0228 | −0.0229 | 3.3794 | 3.3794 |
| (−0.068, 0.338, −0.193) | −0.0265 | −0.0276 | 3.3951 | 3.3962 |
| (0.005, 0.482, −0.011) | −0.0214 | −0.0214 | 3.3966 | 3.3966 |
| (−0.026, 0.487, 0.028) | −0.0218 | −0.0220 | 3.3976 | 3.3978 |
| (−0.016, −0.452, −0.071) | −0.0217 | −0.0218 | 3.3964 | 3.3967 |
| (−0.068, −0.412, 0.057) | −0.0256 | −0.0268 | 3.4025 | 3.4033 |
| (0.005, 0.482, 0.239) | −0.0201 | −0.0202 | 3.3947 | 3.3948 |
| (−0.026, 0.487, 0.278) | −0.0202 | −0.0205 | 3.3957 | 3.3957 |
| (−0.016, −0.452, 0.179) | −0.0210 | −0.0211 | 3.3953 | 3.3953 |
| (−0.068, −0.412, 0.307) | −0.0237 | −0.0251 | 3.3995 | 3.3996 |
| (0.005, 0.482, 0.489) | −0.0187 | −0.0188 | 3.3926 | 3.3925 |
| (−0.026, 0.487, −0.472) | −0.0193 | −0.0195 | 3.3937 | 3.3938 |
| (−0.016, −0.452, 0.429) | −0.0192 | −0.0193 | 3.3924 | 3.3922 |
| (−0.068, −0.412, −0.443) | −0.0231 | −0.0242 | 3.3977 | 3.3979 |

Over all the bands, weighted by how near each level is to its edge, the root mean square miss is 1.6 meV. The series doesn't overshoot the calculated edges.

### Valleys and band edges

A valley is a minimum of a band's distance from the gap. Minima with a barrier of under 15 meV between them count as one valley, which is placed at a point of symmetry if it holds one, and its depth is that of its lowest point. These lie within 0.3 eV of their edge. Copies are those that symmetry makes, less any that are joined in that way, and more copies or bands hold more carriers at the same energy.

| Carriers | k | Depth (eV) | Copies | Bands |
| --- | --- | --- | --- | --- |
| holes | (0, 0.5, 0.5) | 0.000 | 1 | 1 |
| holes | (0, 0, 0.5) | 0.262 | 1 | 1 |
| electrons | (0, 0, 0.5) | 0.000 | 1 | 1 |
| electrons | (0, 0, 0) | 0.146 | 1 | 1 |
| electrons | (0.5, 0.5, 0.5) | 0.169 | 1 | 1 |
| electrons | (0, 0, 0.5) | 0.290 | 1 | 1 |

The highest valence band is 0.24 eV wide among the calculated points, and the lowest conduction band 0.17 eV.

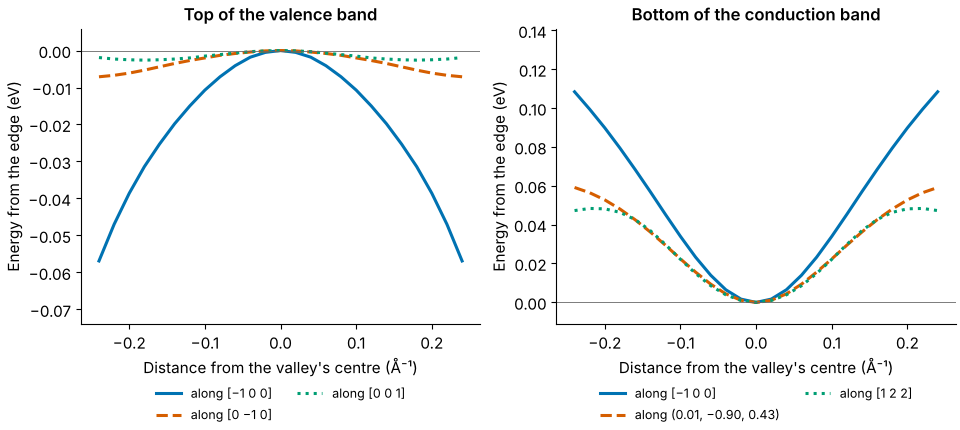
The interpolated bands of In4TeCl16 (S4) near each edge, in r²SCAN, along the three principal axes of that side's conductivity. Thick lines are the band at the edge, and thin ones any of the next three that come into view. The two panels have their own scales.

The band at the holes' edge, in eV from that edge, through k = (0, 0.5, 0.5):

| Distance (Å⁻¹) | Along [−1 0 0] | Along [0 −1 0] | Along [0 0 1] |
| --- | --- | --- | --- |
| −0.24 | −0.0569 | −0.0071 | −0.0019 |
| −0.22 | −0.0470 | −0.0067 | −0.0023 |
| −0.20 | −0.0386 | −0.0061 | −0.0025 |
| −0.18 | −0.0314 | −0.0053 | −0.0026 |
| −0.16 | −0.0253 | −0.0044 | −0.0025 |
| −0.14 | −0.0198 | −0.0035 | −0.0023 |
| −0.12 | −0.0150 | −0.0027 | −0.0020 |
| −0.10 | −0.0107 | −0.0020 | −0.0015 |
| −0.08 | −0.0071 | −0.0013 | −0.0011 |
| −0.06 | −0.0041 | −0.0008 | −0.0007 |
| −0.04 | −0.0018 | −0.0004 | −0.0003 |
| −0.02 | −0.0005 | −0.0001 | −0.0001 |
| 0.00 | 0.0000 | 0.0000 | 0.0000 |
| 0.02 | −0.0005 | −0.0001 | −0.0001 |
| 0.04 | −0.0018 | −0.0004 | −0.0003 |
| 0.06 | −0.0041 | −0.0008 | −0.0007 |
| 0.08 | −0.0071 | −0.0013 | −0.0011 |
| 0.10 | −0.0107 | −0.0020 | −0.0015 |
| 0.12 | −0.0150 | −0.0027 | −0.0020 |
| 0.14 | −0.0198 | −0.0035 | −0.0023 |
| 0.16 | −0.0253 | −0.0044 | −0.0025 |
| 0.18 | −0.0314 | −0.0053 | −0.0026 |
| 0.20 | −0.0386 | −0.0061 | −0.0025 |
| 0.22 | −0.0470 | −0.0067 | −0.0023 |
| 0.24 | −0.0569 | −0.0071 | −0.0019 |

Its rise is its mean move away from the gap at ±0.04 Å⁻¹, and a parabola has m/mₑ = 3.81 eV Å² × k² over that rise. These masses are the fitted series' at this one point, and the next section's average over all the warm carriers. A rise that is smaller than the fit's miss of 1.6 meV gives only a rough one.

| Along | Rise (meV) | Mass (mₑ) |
| --- | --- | --- |
| [−1 0 0] | 1.80 | 3.4 |
| [0 −1 0] | 0.40 | 15 |
| [0 0 1] | 0.30 | 20 |

The band at the electrons' edge, in eV from that edge, through k = (0, 0, 0.5):

| Distance (Å⁻¹) | Along [−1 0 0] | Along (0.01, −0.90, 0.43) | Along [1 2 2] |
| --- | --- | --- | --- |
| −0.24 | 0.1084 | 0.0591 | 0.0472 |
| −0.22 | 0.0994 | 0.0564 | 0.0483 |
| −0.20 | 0.0898 | 0.0527 | 0.0481 |
| −0.18 | 0.0794 | 0.0480 | 0.0463 |
| −0.16 | 0.0684 | 0.0425 | 0.0426 |
| −0.14 | 0.0570 | 0.0362 | 0.0369 |
| −0.12 | 0.0453 | 0.0294 | 0.0298 |
| −0.10 | 0.0339 | 0.0223 | 0.0221 |
| −0.08 | 0.0232 | 0.0155 | 0.0148 |
| −0.06 | 0.0139 | 0.0093 | 0.0085 |
| −0.04 | 0.0064 | 0.0043 | 0.0038 |
| −0.02 | 0.0016 | 0.0010 | 0.0009 |
| 0.00 | −0.0001 | −0.0001 | −0.0001 |
| 0.02 | 0.0016 | 0.0010 | 0.0009 |
| 0.04 | 0.0064 | 0.0043 | 0.0038 |
| 0.06 | 0.0139 | 0.0093 | 0.0085 |
| 0.08 | 0.0232 | 0.0155 | 0.0148 |
| 0.10 | 0.0339 | 0.0223 | 0.0221 |
| 0.12 | 0.0453 | 0.0294 | 0.0298 |
| 0.14 | 0.0570 | 0.0362 | 0.0369 |
| 0.16 | 0.0684 | 0.0425 | 0.0426 |
| 0.18 | 0.0794 | 0.0480 | 0.0463 |
| 0.20 | 0.0898 | 0.0527 | 0.0481 |
| 0.22 | 0.0994 | 0.0564 | 0.0483 |
| 0.24 | 0.1084 | 0.0591 | 0.0472 |

Its rises and masses are found in the same way.

| Along | Rise (meV) | Mass (mₑ) |
| --- | --- | --- |
| [−1 0 0] | 6.50 | 0.94 |
| (0.01, −0.90, 0.43) | 4.40 | 1.4 |
| [1 2 2] | 3.90 | 1.6 |

### Effective masses

The mass that counts for conduction averages over every valley and band that the carriers occupy. With one time τ between collisions, σ = ne²τ/m, so the calculated σ/τ and n give the tensor 1/m without any knowledge of τ.

For holes at 300 K, BoltzTraP2 returned these densities and conductivities, with σ/τ in 10¹⁶ S/(m s):

| Fermi level into the band (eV) | Holes per cm³ | xx | xy | xz | yy | yz | zz |
| --- | --- | --- | --- | --- | --- | --- | --- |
| −0.270 | 1.09×10¹⁶ | 0.0080 | 0.0000 | 0.0000 | 0.0002 | 0.0000 | 0.0001 |
| −0.250 | 2.36×10¹⁶ | 0.0174 | 0.0000 | 0.0000 | 0.0004 | 0.0000 | 0.0003 |
| −0.230 | 5.12×10¹⁶ | 0.0376 | 0.0000 | 0.0001 | 0.0009 | 0.0000 | 0.0007 |
| −0.210 | 1.11×10¹⁷ | 0.0816 | 0.0000 | 0.0001 | 0.0021 | 0.0000 | 0.0014 |
| −0.190 | 2.41×10¹⁷ | 0.1768 | 0.0001 | 0.0003 | 0.0045 | 0.0000 | 0.0031 |
| −0.170 | 5.21×10¹⁷ | 0.3831 | 0.0001 | 0.0006 | 0.0096 | 0.0000 | 0.0068 |
| −0.150 | 1.13×10¹⁸ | 0.8297 | 0.0003 | 0.0012 | 0.0209 | 0.0000 | 0.0146 |
| −0.130 | 2.44×10¹⁸ | 1.7953 | 0.0006 | 0.0027 | 0.0450 | 0.0000 | 0.0316 |
| −0.110 | 5.27×10¹⁸ | 3.8762 | 0.0012 | 0.0057 | 0.0966 | −0.0001 | 0.0678 |
| −0.090 | 1.13×10¹⁹ | 8.3311 | 0.0025 | 0.0122 | 0.2053 | −0.0002 | 0.1442 |
| −0.070 | 2.41×10¹⁹ | 17.7363 | 0.0052 | 0.0257 | 0.4262 | −0.0004 | 0.2997 |
| −0.050 | 5.01×10¹⁹ | 37.0340 | 0.0102 | 0.0524 | 0.8445 | −0.0008 | 0.5954 |
| −0.030 | 1.00×10²⁰ | 74.5184 | 0.0182 | 0.1000 | 1.5302 | −0.0016 | 1.0834 |

Between those rows, the 1.0×10¹⁷ holes per cm³ of a net doping of 10¹⁷ have this σ/τ, in the same unit:

```
    0.073503     0.000023     0.000109
    0.000023     0.001851    -0.000002
    0.000109    -0.000002     0.001299
```

Dividing by ne²/mₑ = 0.2818, also in that unit, gives 1/m in 1/mₑ:

```
    0.26084     0.00008     0.00039
    0.00008     0.00657    -0.00001
    0.00039    -0.00001     0.00461
```

Its principal masses are 3.8 along [1 0 0], over 30 along [0 1 0] and over 30 along [0 0 1]. The conductivity mass of grains side by side is their harmonic mean, 11.0 mₑ. The Fermi level lies 0.213 eV from the edge, inside the gap, where one parabolic band of free electrons would hold 6.70×10¹⁵ per cm³. The density-of-states mass is therefore (1.00×10¹⁷/6.70×10¹⁵)^(2/3) = 6.06 mₑ.

With four different tenths of the k-points left out of the fit, though never the two at the edges, the conductivity mass is 11.04, 11.02, 11.03 and 11.03. Its largest change, 0.015 mₑ, is taken as the error from the sampling.

For electrons at 300 K, BoltzTraP2 returned these densities and conductivities, with σ/τ in 10¹⁶ S/(m s):

| Fermi level into the band (eV) | Electrons per cm³ | xx | xy | xz | yy | yz | zz |
| --- | --- | --- | --- | --- | --- | --- | --- |
| −0.230 | 1.10×10¹⁶ | 0.0137 | 0.0000 | −0.0002 | 0.0040 | −0.0001 | 0.0038 |
| −0.210 | 2.37×10¹⁶ | 0.0297 | −0.0001 | −0.0005 | 0.0086 | −0.0003 | 0.0082 |
| −0.190 | 5.14×10¹⁶ | 0.0644 | −0.0001 | −0.0011 | 0.0187 | −0.0006 | 0.0177 |
| −0.170 | 1.11×10¹⁷ | 0.1396 | −0.0002 | −0.0024 | 0.0404 | −0.0013 | 0.0384 |
| −0.150 | 2.42×10¹⁷ | 0.3024 | −0.0005 | −0.0051 | 0.0875 | −0.0029 | 0.0831 |
| −0.130 | 5.23×10¹⁷ | 0.6547 | −0.0011 | −0.0111 | 0.1894 | −0.0063 | 0.1797 |
| −0.110 | 1.13×10¹⁸ | 1.4150 | −0.0025 | −0.0240 | 0.4086 | −0.0135 | 0.3876 |
| −0.090 | 2.44×10¹⁸ | 3.0483 | −0.0053 | −0.0514 | 0.8770 | −0.0290 | 0.8312 |
| −0.070 | 5.25×10¹⁸ | 6.5208 | −0.0113 | −0.1091 | 1.8616 | −0.0614 | 1.7609 |
| −0.050 | 1.12×10¹⁹ | 13.7494 | −0.0239 | −0.2261 | 3.8620 | −0.1270 | 3.6382 |
| −0.030 | 2.34×10¹⁹ | 28.1888 | −0.0489 | −0.4475 | 7.6607 | −0.2503 | 7.1553 |
| −0.010 | 4.74×10¹⁹ | 54.9859 | −0.0954 | −0.8155 | 14.0284 | −0.4520 | 12.8761 |
| +0.010 | 9.12×10¹⁹ | 99.3019 | −0.1726 | −1.3059 | 22.6817 | −0.7089 | 20.1427 |

Between those rows, the 1.0×10¹⁷ electrons per cm³ of a net doping of 10¹⁷ have this σ/τ, in the same unit:

```
    0.125221    -0.000218    -0.002127
   -0.000218     0.036263    -0.001198
   -0.002127    -0.001198     0.034419
```

Dividing by ne²/mₑ = 0.2818, also in that unit, gives 1/m in 1/mₑ:

```
    0.44437    -0.00077    -0.00755
   -0.00077     0.12868    -0.00425
   -0.00755    -0.00425     0.12214
```

Its principal masses are 2.2 along [1 0 0], 7.6 along (−0.01, 0.90, −0.44) and 8.3 along [1 2 2]. The conductivity mass of grains side by side is their harmonic mean, 4.32 mₑ. The Fermi level lies 0.173 eV from the edge, inside the gap, where one parabolic band of free electrons would hold 3.14×10¹⁶ per cm³. The density-of-states mass is therefore (1.00×10¹⁷/3.14×10¹⁶)^(2/3) = 2.17 mₑ.

With four different tenths of the k-points left out of the fit, though never the two at the edges, the conductivity mass is 4.312, 4.320, 4.309 and 4.342. Its largest change, 0.026 mₑ, is taken as the error from the sampling. BoltzTraP2's four fits and sums, for both carriers, took 15 s on 4 CPUs (AMD EPYC).

Hotter carriers reach further from the edge, where a band is no longer a parabola and other valleys begin:

| Carriers | T (K) | Lightest | Middle | Heaviest | Conductivity mass | Density-of-states mass |
| --- | --- | --- | --- | --- | --- | --- |
| holes | 300 | 3.83 | over 30 | over 30 | 11.0 | 6.06 |
| holes | 600 | 3.53 | over 30 | over 30 | 10.4 | 4.09 |
| holes | 900 | 3.80 | over 30 | over 30 | 11.3 | 3.25 |
| electrons | 300 | 2.25 | 7.65 | 8.34 | 4.32 | 2.17 |
| electrons | 600 | 4.28 | 21.9 | 25.0 | 9.39 | 2.55 |
| electrons | 900 | 6.62 | over 30 | over 30 | 14.6 | 2.69 |

### The undoped crystal

A band holds carriers as N = 2(m kT/2πħ²)^(3/2) levels at its edge would, with m the density-of-states mass above. Heat then excites nᵢ = √(N_c N_v) exp(−E_g/2kT) of each kind. The gap is 3.352 + 1.953 = 5.305 eV, with the correction from the dielectric-dependent hybrid of r²SCAN, and is kept at its value for atoms at rest. Hybrids differ in how much exact exchange they mix in, and so in the gap. In the calculation of this polymorph's optics, HSE06 widens it by 3.909 − 3.336 = 0.573 eV. That would multiply nᵢ at 300 K by exp((1.953 − 0.573) eV/2kT), which is about 3.9×10¹¹, and shows how uncertain nᵢ is.

| T (K) | N_c (per cm³) | N_v (per cm³) | E_g/2kT | nᵢ (per cm³) | Fermi level above the valence top (eV) |
| --- | --- | --- | --- | --- | --- |
| 300 | 8.00×10¹⁹ | 3.74×10²⁰ | 102.60 | 4.76×10⁻²⁵ | 2.672 |
| 600 | 2.89×10²⁰ | 5.88×10²⁰ | 51.30 | 0.0216 | 2.671 |
| 900 | 5.74×10²⁰ | 7.65×10²⁰ | 34.20 | 9.29×10⁵ | 2.664 |

### Limits

A mass's error bar is its largest change when a tenth of the k-points is left out of the fit. That covers the sampling alone, and not the functional or the model. Spin–orbit coupling is left out of S4, though heavy elements make up much of a band edge in the run that relaxed the cell, so that side's mass is uncertain. No Boltzmann mobility is given for holes. The holes' conductivity mass is over 3 electron masses, so they would go only about an atomic spacing between collisions, and band transport doesn't describe them. No Boltzmann mobility is given for electrons. The electrons' conductivity mass is over 3 electron masses, so they would go only about an atomic spacing between collisions, and band transport doesn't describe them. Whether the crystal can be doped is a question for its defects.

Further known sources of error: the electrons' incomplete convergence.

## Thermoelectric transport in In4TeCl16 (S4)

The bands are VASP's, in r²SCAN, with a Hubbard U where the polymorph has one.

The values are those of state S4, which stands for the polymorph. The bands, and any rates of scattering, are those of the calculation of the carriers.

### From the bands alone

The Seebeck coefficient S is the mean entropy that a carrier takes with it, over its charge. It depends on how the time between collisions changes with energy, and not on its size, so with few carriers, all of one kind, the bands nearly settle it. Rigid bands are filled to each doping. Two simple models show how much it hangs on the scattering: one time for all carriers, and a rate in proportion to the density of states, as sound waves give. σ/τ is the conductivity for each second of that one time. A mean S is tr(σS)/tr σ, in which each direction counts by its conductivity, so off-diagonal terms can put it outside the three entries shown. The second model's rate can turn the sign of S, which is that model's doing and no prediction. Where heat excites about as many carriers as the doping gives, electrons and holes cancel in S, which then hangs on the gap and on the ratio of their times.

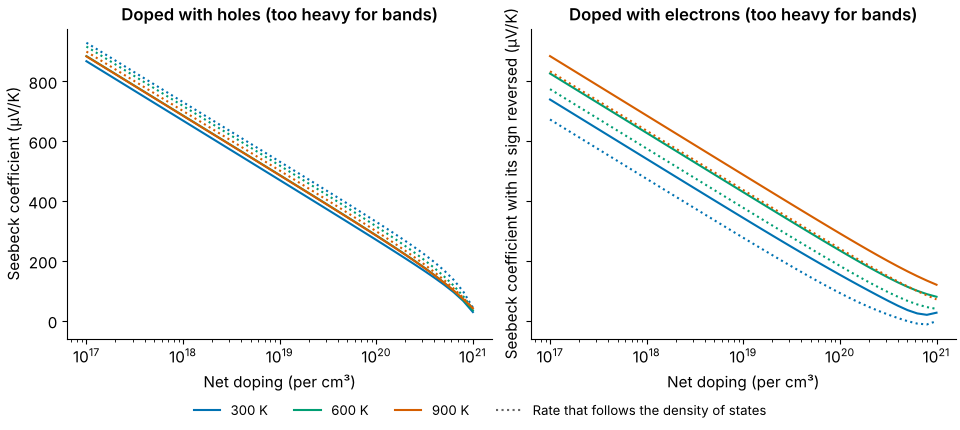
The Seebeck coefficient of In4TeCl16 (S4) from its bands alone, for grains side by side. Solid lines give every carrier the same time between collisions, and dotted ones a rate of scattering in proportion to the density of states. Where the carriers are too heavy for bands, the values are only formal.

With holes, which are too heavy for band transport, so that these are formal values, BoltzTraP2's sums give the following, with S in μV/K:

| T (K) | Net doping per cm³ | Fermi level into the band (eV) | S xx | S yy | S zz | Mean S | Mean S in the second model | σ/τ (S/(m s)) |
| --- | --- | --- | --- | --- | --- | --- | --- | --- |
| 300 | 10¹⁷ | −0.213 | +872 | +755 | +756 | +867 | +929 | 2.56×10¹⁴ |
| 300 | 3×10¹⁷ | −0.184 | +777 | +660 | +662 | +773 | +834 | 7.67×10¹⁴ |
| 300 | 10¹⁸ | −0.153 | +674 | +556 | +558 | +669 | +730 | 2.56×10¹⁵ |
| 300 | 3×10¹⁸ | −0.125 | +579 | +461 | +463 | +574 | +636 | 7.67×10¹⁵ |
| 300 | 10¹⁹ | −0.093 | +475 | +357 | +358 | +470 | +532 | 2.56×10¹⁶ |
| 300 | 3×10¹⁹ | −0.064 | +380 | +260 | +262 | +375 | +437 | 7.68×10¹⁶ |
| 300 | 10²⁰ | −0.030 | +274 | +149 | +150 | +270 | +331 | 2.57×10¹⁷ |
| 300 | 3×10²⁰ | +0.008 | +174 | +29 | +28 | +171 | +227 | 7.92×10¹⁷ |
| 300 | 10²¹ | +0.115 | +29 | −202 | −213 | +29 | +44 | 3.24×10¹⁸ |
| 600 | 10¹⁷ | −0.449 | +886 | +775 | +776 | +884 | +916 | 2.71×10¹⁴ |
| 600 | 3×10¹⁷ | −0.392 | +791 | +681 | +681 | +789 | +821 | 8.12×10¹⁴ |
| 600 | 10¹⁸ | −0.330 | +688 | +577 | +577 | +686 | +718 | 2.71×10¹⁵ |
| 600 | 3×10¹⁸ | −0.273 | +593 | +482 | +482 | +591 | +623 | 8.13×10¹⁵ |
| 600 | 10¹⁹ | −0.210 | +489 | +378 | +378 | +487 | +519 | 2.71×10¹⁶ |
| 600 | 3×10¹⁹ | −0.152 | +393 | +281 | +282 | +392 | +423 | 8.14×10¹⁶ |
| 600 | 10²⁰ | −0.086 | +287 | +172 | +172 | +285 | +315 | 2.72×10¹⁷ |
| 600 | 3×10²⁰ | −0.016 | +183 | +58 | +58 | +182 | +208 | 8.27×10¹⁷ |
| 600 | 10²¹ | +0.115 | +35 | −123 | −103 | +35 | +39 | 2.54×10¹⁸ |
| 900 | 10¹⁷ | −0.694 | +884 | +792 | +795 | +883 | +899 | 2.50×10¹⁴ |
| 900 | 3×10¹⁷ | −0.608 | +790 | +697 | +701 | +789 | +805 | 7.49×10¹⁴ |
| 900 | 10¹⁸ | −0.515 | +686 | +594 | +597 | +685 | +701 | 2.50×10¹⁵ |
| 900 | 3×10¹⁸ | −0.430 | +591 | +499 | +502 | +590 | +606 | 7.49×10¹⁵ |
| 900 | 10¹⁹ | −0.336 | +487 | +395 | +398 | +486 | +502 | 2.50×10¹⁶ |
| 900 | 3×10¹⁹ | −0.249 | +392 | +299 | +302 | +391 | +406 | 7.48×10¹⁶ |
| 900 | 10²⁰ | −0.151 | +285 | +190 | +194 | +284 | +299 | 2.48×10¹⁷ |
| 900 | 3×10²⁰ | −0.051 | +182 | +82 | +89 | +181 | +193 | 7.28×10¹⁷ |
| 900 | 10²¹ | +0.104 | +42 | −65 | −23 | +42 | +42 | 1.95×10¹⁸ |

With four different tenths of the k-points left out of the fit, the mean S at 300 K and 10¹⁹ holes per cm³ is +470.6, +470.2, +470.7 and +470.2.

With electrons, which are too heavy for band transport, so that these are formal values, BoltzTraP2's sums give the following, with S in μV/K:

| T (K) | Net doping per cm³ | Fermi level into the band (eV) | S xx | S yy | S zz | Mean S | Mean S in the second model | σ/τ (S/(m s)) |
| --- | --- | --- | --- | --- | --- | --- | --- | --- |
| 300 | 10¹⁷ | −0.173 | −764 | −702 | −689 | −739 | −673 | 6.53×10¹⁴ |
| 300 | 3×10¹⁷ | −0.144 | −669 | −607 | −595 | −645 | −578 | 1.96×10¹⁵ |
| 300 | 10¹⁸ | −0.113 | −565 | −503 | −491 | −541 | −474 | 6.51×10¹⁵ |
| 300 | 3×10¹⁸ | −0.085 | −471 | −409 | −396 | −446 | −380 | 1.94×10¹⁶ |
| 300 | 10¹⁹ | −0.053 | −368 | −305 | −293 | −344 | −277 | 6.35×10¹⁶ |
| 300 | 3×10¹⁹ | −0.023 | −275 | −211 | −198 | −251 | −186 | 1.80×10¹⁷ |
| 300 | 10²⁰ | +0.013 | −176 | −108 | −93 | −154 | −93 | 5.09×10¹⁷ |
| 300 | 3×10²⁰ | +0.055 | −86 | −15 | −2 | −70 | −23 | 1.04×10¹⁸ |
| 300 | 10²¹ | +0.128 | −9 | −105 | −156 | −27 | +1 | 1.37×10¹⁸ |
| 600 | 10¹⁷ | −0.412 | −833 | −809 | −803 | −826 | −774 | 3.00×10¹⁴ |
| 600 | 3×10¹⁷ | −0.355 | −739 | −714 | −709 | −731 | −679 | 9.00×10¹⁴ |
| 600 | 10¹⁸ | −0.293 | −635 | −610 | −605 | −628 | −575 | 3.00×10¹⁵ |
| 600 | 3×10¹⁸ | −0.236 | −540 | −516 | −511 | −533 | −481 | 8.98×10¹⁵ |
| 600 | 10¹⁹ | −0.173 | −437 | −413 | −408 | −430 | −377 | 2.97×10¹⁶ |
| 600 | 3×10¹⁹ | −0.116 | −342 | −320 | −315 | −336 | −284 | 8.71×10¹⁶ |
| 600 | 10²⁰ | −0.050 | −240 | −222 | −218 | −235 | −183 | 2.69×10¹⁷ |
| 600 | 3×10²⁰ | +0.017 | −148 | −150 | −150 | −148 | −99 | 6.67×10¹⁷ |
| 600 | 10²¹ | +0.112 | −63 | −137 | −133 | −80 | −40 | 1.40×10¹⁸ |
| 900 | 10¹⁷ | −0.671 | −879 | −909 | −884 | −884 | −833 | 1.93×10¹⁴ |
| 900 | 3×10¹⁷ | −0.586 | −785 | −815 | −789 | −790 | −739 | 5.79×10¹⁴ |
| 900 | 10¹⁸ | −0.493 | −681 | −711 | −686 | −686 | −635 | 1.93×10¹⁵ |
| 900 | 3×10¹⁸ | −0.407 | −586 | −616 | −591 | −591 | −540 | 5.78×10¹⁵ |
| 900 | 10¹⁹ | −0.314 | −483 | −513 | −488 | −488 | −437 | 1.92×10¹⁶ |
| 900 | 3×10¹⁹ | −0.228 | −388 | −420 | −395 | −394 | −343 | 5.68×10¹⁶ |
| 900 | 10²⁰ | −0.131 | −285 | −323 | −296 | −292 | −241 | 1.82×10¹⁷ |
| 900 | 3×10²⁰ | −0.038 | −193 | −245 | −214 | −203 | −153 | 4.90×10¹⁷ |
| 900 | 10²¹ | +0.083 | −102 | −188 | −139 | −120 | −72 | 1.23×10¹⁸ |

With four different tenths of the k-points left out of the fit, the mean S at 300 K and 10¹⁹ electrons per cm³ is −343.4, −343.7, −343.5 and −343.8.

### Limits

The error bar on a Seebeck coefficient from the bands alone is its largest change when a tenth of the k-points is left out of the fit. That covers the sampling alone, and not the functional or the model. Spin–orbit coupling is left out of S4, though heavy elements make up much of a band edge in the run that relaxed the cell, so that side's mass is uncertain. No power factor is given for holes. The holes' conductivity mass is over 3 electron masses, so they would go only about an atomic spacing between collisions, and band transport doesn't describe them. No power factor is given for electrons. The electrons' conductivity mass is over 3 electron masses, so they would go only about an atomic spacing between collisions, and band transport doesn't describe them. The holes are so heavy that they may hop, and the Seebeck coefficient of a band then doesn't apply. The electrons are so heavy that they may hop, and the Seebeck coefficient of a band then doesn't apply. The bands are taken as rigid, and as they are at 0 K. Whether the crystal can be doped so far, or survives these temperatures, isn't decided here.
